# Simulated properties of Cr2SnCl10, polymorph S1

The nominal charges in Cr2SnCl10 are Cr +3, Sn +4 and Cl -1. A structure search gave the polymorphs and their orderings their names. “The learned potential” is the interatomic potential of that search. Our DFT code, like VASP, is a plane-wave DFT code. r²SCAN+EpsX is a hybrid whose share of exact exchange is set by the crystal's calculated ε∞. These logs supplement a report on the compound, whose other calculations supply the inputs that aren't derived here.

S1, an ordered state, as relaxed in r²SCAN+rVV10 with no U, in fractional coordinates:
P1; a 5.919, b 10.289, c 11.767, α 90.1, β 99.5, γ 90.0
Cr 0.888 0.397 0.501
Cr 0.388 0.565 0.501
Cr 0.888 0.064 0.500
Cr 0.388 0.898 0.500
Sn 0.386 0.730 0.000
Sn 0.888 0.227 0.000
Cl 0.579 0.604 0.887
Cl 0.151 0.102 0.118
Cl 0.123 0.856 0.883
Cl 0.650 0.856 0.117
Cl 0.249 0.055 0.616
Cl 0.500 0.731 0.386
Cl 0.749 0.908 0.616
Cl 0.026 0.554 0.385
Cl 0.276 0.731 0.615
Cl 0.027 0.907 0.385
Cl 0.776 0.231 0.615
Cl 0.526 0.407 0.385
Cl 0.000 0.231 0.386
Cl 0.250 0.408 0.616
Cl 0.527 0.054 0.385
Cl 0.750 0.555 0.616
Cl 0.082 0.353 0.887
Cl 0.695 0.354 0.114
Cl 0.625 0.102 0.883
Cl 0.193 0.605 0.114
Cr has 6 Cl at 2.34–2.35 Å; Sn has 4 Cl at 2.30 Å.
By those neighbours, the Cr polyhedra share edges with one another and form sheets; no two Sn share an anion. All the bonds between cations and anions together form isolated groups and sheets.

A calculation below may use another cell or other axes, or relax the structure again.

## Magnetism of Cr2SnCl10, polymorph S1

These runs look for the magnetic ground state. They fix a Hubbard U, try several fillings of the open shells, and go on to compare spin orders where there are any to compare.

Starting structure, polymorph S1, as r²SCAN+rVV10 relaxed it
atoms  volume (Å³ an atom)
26     27.190

Our DFT code, linear response in r²SCAN+U, polymorph S1, in a first state, with U in = Cr 4.0 eV, cell repeated 2×1×1
Crystal: 52 atoms, lattice volume = 1413.874 Å³
Cr (atom 20 and its equivalents): n₀ = 4.3878, χ₀ = -0.2865 eV⁻¹, χ = -0.1421 eV⁻¹, U = 3.545 eV
Cr (atom 21 and its equivalents): n₀ = 4.3878, χ₀ = -0.2865 eV⁻¹, χ = -0.1421 eV⁻¹, U = 3.545 eV
Cr (atom 22 and its equivalents): n₀ = 4.3884, χ₀ = -0.2865 eV⁻¹, χ = -0.1423 eV⁻¹, U = 3.539 eV
Cr (atom 23 and its equivalents): n₀ = 4.3883, χ₀ = -0.2865 eV⁻¹, χ = -0.1423 eV⁻¹, U = 3.539 eV

Our DFT code, linear response in r²SCAN+U, polymorph S1, in the lowest state of the search below, with U in = Cr 3.54 eV, cell repeated 2×1×1
Crystal: 52 atoms, lattice volume = 1413.874 Å³
Cr (atom 20 and its equivalents): n₀ = 4.4002, χ₀ = -0.2907 eV⁻¹, χ = -0.1434 eV⁻¹, U = 3.531 eV
Cr (atom 21 and its equivalents): n₀ = 4.4002, χ₀ = -0.2907 eV⁻¹, χ = -0.1434 eV⁻¹, U = 3.531 eV
Cr (atom 22 and its equivalents): n₀ = 4.4008, χ₀ = -0.2907 eV⁻¹, χ = -0.1436 eV⁻¹, U = 3.525 eV
Cr (atom 23 and its equivalents): n₀ = 4.4008, χ₀ = -0.2907 eV⁻¹, χ = -0.1436 eV⁻¹, U = 3.525 eV

U by element, polymorph S1. The U used comes from the state before the last search, as the mean over that element's sites, and the last column is how far it moves when recalculated in that search's lowest state
element  U used (eV)  from             change (eV)
Cr       3.54         linear response  -0.01

Occupation-matrix control in r²SCAN+U, polymorph S1, Cr with 3 electrons: 12 of 12 starts converged (the shell has 10 high-spin fillings), and the lowest 10 are listed
start                  above lowest (eV an ion)  gap (eV)  moments (μB)
↑ xz yz xy, ↓ none     0.0000                    3.07      Cr |m| 2.83 to 2.83
↑ z2 xz yz, ↓ none     0.0000                    3.07      Cr |m| 2.83 to 2.83
↑ z2 xz xy, ↓ none     0.0000                    3.08      Cr |m| 2.83 to 2.83
↑ z2 yz xy, ↓ none     0.0000                    3.08      Cr |m| 2.83 to 2.83
↑ xz x2-y2 xy, ↓ none  0.0000                    3.07      Cr |m| 2.83 to 2.83
↑ yz x2-y2 xy, ↓ none  0.0000                    3.07      Cr |m| 2.83 to 2.83
↑ z2 xz x2-y2, ↓ none  0.0000                    3.07      Cr |m| 2.83 to 2.83
↑ z2 yz x2-y2, ↓ none  0.0000                    3.07      Cr |m| 2.83 to 2.83
↑ z2 x2-y2 xy, ↓ none  0.0000                    3.08      Cr |m| 2.83 to 2.83
↑ xz yz x2-y2, ↓ none  0.8679                    0.58      Cr |m| 2.67 to 2.82

Our DFT code, U-ramping in r²SCAN+U, polymorph S1 (some columns)
ramp step   1: up U = 0.0000 eV  F+E_penalty+E_count = -47313.91388324 eV  (n_scf = 19, accepted)
ramp step   2: up U = 0.2500 eV  F+E_penalty+E_count = -47313.34031928 eV  (n_scf = 11, accepted)
ramp step   3: up U = 0.5000 eV  F+E_penalty+E_count = -47312.77036318 eV  (n_scf = 11, accepted)
ramp step   4: up U = 1.0000 eV  F+E_penalty+E_count = -47311.64113288 eV  (n_scf = 11, accepted)
ramp step   5: up U = 1.5000 eV  F+E_penalty+E_count = -47310.52594657 eV  (n_scf = 11, accepted)
ramp step   6: up U = 2.2500 eV  F+E_penalty+E_count = -47308.87908839 eV  (n_scf = 12, accepted)
ramp step   7: up U = 3.0000 eV  F+E_penalty+E_count = -47307.26293495 eV  (n_scf = 12, accepted)
ramp step   8: up U = 3.5400 eV  F+E_penalty+E_count = -47306.11815986 eV  (n_scf = 11, accepted)

The routes to the ground state at that U, polymorph S1. Each is named for its start, which the run is free to leave. The fillings tried have the nominal charge's count of electrons, or one within an electron of it. Where none of them beat the state that the search began with, an element's lowest filling is that state's
route                          E (eV)        gap (eV)  moments (μB)
lowest of all                  -47306.11816  3.074     Cr +2.83,+2.83,+2.83,+2.83
each element's lowest filling  -47306.11816  3.073     Cr +2.83,+2.83,+2.83,+2.83
Our code's search              -47306.11816  3.075     Cr +2.83,+2.83,+2.83,+2.83
U-ramping                      -47306.11816  3.074     Cr +2.83,+2.83,+2.83,+2.83

Unlike fillings after relaxation of the cell and atoms in r²SCAN+U+D4, polymorph S1. The spin orders are calculated on filling 1
state      atoms  volume (Å³ an atom)  space group  E (eV)        gap (eV)  moments (μB)
filling 1  26     28.157               P-1          -47308.4329   2.947     Cr +2.86,+2.86,+2.86,+2.86
filling 2  26     27.87                P-1          -47303.36617  2.906     Cr +0.96,+0.96,+0.96,+0.96

The same in HSE06+D4, polymorph S1
state      E (eV)        gap (eV)  moments (μB)
filling 1  -47202.8717   4.02      Cr +2.79,+2.79,+2.78,+2.78
filling 2  -47198.39836  3.653     Cr +0.93,+0.93,+0.93,+0.93

The primitive cell to which the supercells and wavevectors below refer, and its spins, polymorph S1
a =   5.9847  -0.0012  -0.0031  (Å; length 5.985)
b =   0.0010  10.4164   0.0052  (Å; length 10.416)
c =   1.9746   0.0319  11.7427  (Å; length 11.908)
element  fractional position   moment (μB)
Cr       0.1120 0.6033 0.5004  +2.86
Cr       0.6120 0.4358 0.5004  +2.86
Cr       0.1122 0.9362 0.5003  +2.86
Cr       0.6121 0.1029 0.5002  +2.86

Collinear spin orders in r²SCAN+U, polymorph S1: the lowest 14 of 37, each against parallel spins in its own supercell (rows of the matrix on the primitive cell)
supercell    spins         above parallel (meV a primitive cell)  gap (eV)
100/010/002  uuuudddd      0.000                                  2.95
100/010/003  uuuuuuuudddd  0.000                                  2.95
100/020/001  uuuddddu      16.046                                 2.98
100/011/002  uuuddddu      16.094                                 2.98
300/010/001  uuuuududdddd  20.441                                 3.00
100/020/001  uuuudddd      28.161                                 2.98
100/011/002  uuuudddd      28.242                                 2.98
100/020/001  ududdudu      28.667                                 2.98
100/011/002  ududdudu      28.746                                 2.98
102/011/003  uuuddududdud  29.813                                 3.00
110/020/001  uuuudddd      30.337                                 3.03
110/020/001  ududdudu      30.346                                 3.03
101/010/002  ududdudu      30.669                                 3.03
101/010/002  uuuudddd      30.677                                 3.03

The order that is called the lowest from here on, polymorph S1
uuuu in 100/010/001

Heisenberg fit, E = −Σ J s·s′ over pairs of unit spins within 12.5 Å, polymorph S1: 37 orders, rms energy 48.366 meV, rms miss of an order that is left out 0.621 meV
pair   distance (Å)  pairs a cell  J (meV)  error (meV)
Cr–Cr  3.46–3.47     6             6.740    0.034
Cr–Cr  5.98–6.00     8             0.302    0.018
Cr–Cr  6.01–6.01     4             0.287    0.032
Cr–Cr  6.92–6.92     4             -0.069   0.024
Cr–Cr  6.95–6.95     2             -0.000   0.044
Cr–Cr  9.14–9.15     4             -0.077   0.029
Cr–Cr  9.17–9.18     8             -0.039   0.019
Cr–Cr  10.38–10.38   8             -0.008   0.019
Cr–Cr  10.42–10.42   4             -0.007   0.020
Cr–Cr  11.91–11.92   8             -0.007   0.016
Cr–Cr  11.97–11.97   4             0.003    0.032
Cr–Cr  12.01–12.01   8             -0.002   0.011
Cr–Cr  12.39–12.39   2             0.051    0.035
Cr–Cr  12.41–12.41   6             0.004    0.018
Cr–Cr  12.46–12.48   5             0.126    0.025
Cr–Cr  12.48–12.49   3             0.023    0.033

Our DFT code, HSE06, polymorph S1, the lowest order, run in supercell 100/010/002
Crystal: 52 atoms, lattice volume = 1464.189 Å³
Magnetization: 24.0000 μB (236.0000 up, 212.0000 down)
Absolute magnetization: 27.1216 μB (∫|ρ↑−ρ↓|, with the PAW one-centre terms)
E sigma→0 (E₀):  -94395.919640 eV

Our DFT code, HSE06, polymorph S1, a rival (uuuudddd in 100/010/002), run in supercell 100/010/002
Crystal: 52 atoms, lattice volume = 1464.189 Å³
Magnetization: 0.0000 μB (224.0000 up, 224.0000 down)
Absolute magnetization: 27.1220 μB (∫|ρ↑−ρ↓|, with the PAW one-centre terms)
E sigma→0 (E₀):  -94395.919642 eV

That rival above the lowest order, polymorph S1. It is the closest among the orders that fit one supercell with the lowest, kept their moments before the hybrid and differ from it in the fitted pairs' alignments. The hybrid's difference is rounded to a hundredth of a meV
functional  meV a primitive cell
r²SCAN+U    0.000
HSE06       -0.000

Classical Monte Carlo on the fitted couplings, without anisotropy, polymorph S1. The order parameter m is the root of the spins' share in their strongest wavevector, and the other columns are the largest cell's. χ is from the net moment's mean square with nothing subtracted, so in a cell with a net moment it grows with the cell
T (K)  m, 512 spins  m, 1440 spins  m, 3584 spins  C (k_B a spin)  χ (μB/T a spin)  net moment / saturation  wavevector
6.36   0.882         0.891          0.910          0.98            856              0.910                    0 0 0
8.44   0.845         0.858          0.780          1.08            475              0.780                    0 0 0
10.4   0.730         0.837          0.862          1.03            468              0.862                    0 0 0
13.8   0.763         0.739          0.704          0.94            236              0.704                    0 0 0
18.4   0.674         0.607          0.637          1.21            144              0.632                    0 0 0
22.7   0.612         0.557          0.636          1.19            118              0.636                    0 0 0
30.2   0.560         0.494          0.487          1.47            11.2             0.221                    0 0 0.125
40     0.456         0.365          0.287          1.84            4.88             0.159                    0 0 0.25
50     0.302         0.196          0.143          1.18            0.775            0.069                    0 0 0.125
65.7   0.211         0.139          0.095          0.69            0.203            0.042                    0 0 0.125
81.2   0.188         0.122          0.083          0.49            0.091            0.031                    0 0.125 0.25

Peaks in that Monte Carlo, polymorph S1
spins  peak of m's variance (K)  maximum of smoothed C (K)  its height (k_B a spin)
512    14.32                     43                         1.62
1440   20.2                      40                         1.57
3584   20.14                     40                         1.70
peak of m's variance for 8 sets of couplings drawn from the fit's errors, each cooled through half as many temperatures, 512 spins (K): 29.68, 26.73, 4.97, 5.81, 41.11, 17.84, 26.89, 27.31
their standard deviation (K): 12.34
m at the lowest temperature (1.78 K), from the smallest cell to the largest: 0.961, 0.953, 0.973
the largest cell's strongest wavevector at the 39 temperatures below the peak: 0 0 0 at 39
its highest m there: 0.973

The lowest order after its own relaxation in r²SCAN+U+D4, polymorph S1
state         atoms  volume (Å³ an atom)  space group  E (eV)       gap (eV)  moments (μB)
lowest order  26     28.157               P-1          -47308.4329  2.947     Cr +2.86,+2.86,+2.86,+2.86



Our DFT code, the lowest of the runs with spin–orbit coupling, polymorph S1. Fully relativistic potentials give this energy a zero of its own.
r²SCAN+U gives a shell that isn't half full too little orbital moment, in an f shell by several times, so its orbital and total moments here are unreliable
Magnetization: |M| = 11.9970 μB,  M = (-0.5926, +0.0060, -11.9824) μB
E sigma→0 (E₀):  -47274.713018 eV
--- Hubbard shell moments (per corrected site; Tr N in electrons; μ in μ_B) ---
  shell 0 (Cr): Tr N=4.3767  μ_S=(-0.1537, +0.0016, -3.1072)  μ_L=(+0.0010, -0.0000, +0.0183)  μ=(-0.1527, +0.0015, -3.0889)
  shell 1 (Cr): Tr N=4.3766  μ_S=(-0.1537, +0.0016, -3.1073)  μ_L=(+0.0010, -0.0000, +0.0183)  μ=(-0.1527, +0.0015, -3.0890)
  shell 2 (Cr): Tr N=4.3775  μ_S=(-0.1536, +0.0016, -3.1054)  μ_L=(+0.0009, -0.0000, +0.0182)  μ=(-0.1527, +0.0015, -3.0872)
  shell 3 (Cr): Tr N=4.3774  μ_S=(-0.1536, +0.0016, -3.1055)  μ_L=(+0.0009, -0.0000, +0.0182)  μ=(-0.1527, +0.0015, -3.0873)

Our DFT code, high-frequency dielectric tensor by linear response in HSE06, polymorph S1, and the hybrid's share of exact exchange
  3.092    0.000   -0.001
  0.000    3.147    0.000
 -0.001    0.000    2.613
3 / trace = 3 / 8.853 = 0.339
Our DFT code warned that the k-mesh looks too coarse for this response.

On the structure relaxed in r2SCAN+EpsX+D4, polymorph S1 (26 atoms, P-1, 27.504 Å³ an atom). The gaps are between the points of a coarse k-mesh, and so are upper limits
method and order              E (eV)        gap (eV)  net moment (μB)  moments (μB)
r2SCAN+EpsX+D4, lowest order  -47304.98471  6.187     12.0             Cr +2.78,+2.78,+2.78,+2.78
HSE06+D4, lowest order        -47202.96684  4.119     12.0             Cr +2.75,+2.75,+2.75,+2.75

The lowest order's own cell after that relaxation, and its moments over 0.3 μB, polymorph S1
a =   5.9174  -0.0008  -0.0041  (Å; length 5.917)
b =   0.0016  10.3472   0.0018  (Å; length 10.347)
c =   1.9504   0.0280  11.6778  (Å; length 11.840)
element  fractional position   moment (μB)
Cr       0.1124 0.6037 0.5002  +2.78
Cr       0.6124 0.4359 0.5002  +2.78
Cr       0.1124 0.9362 0.5001  +2.78
Cr       0.6124 0.1034 0.5002  +2.77

### Limits

An order is the lowest only among the collinear ones that were tried, and on the one state of the open shells that they started from. Any temperature is for classical spins with fitted couplings. For an open f shell that isn't half filled, those leave out the shell's large anisotropy, and the temperature is no prediction.

## Charges and bonding of Cr2SnCl10 in polymorph S1

It is one ordered structure, in space group P1.

Bader's analysis divides space at the surfaces across which the electron density has no gradient, so that each nucleus has a basin. The basins were found in the density of all electrons, rebuilt from the projector-augmented waves, with the weights of Yu and Trinkle in critic2. The smooth valence density was then added up in them, since a grid can't resolve the cusps at the nuclei.

The cell has 26 atoms, and these vectors in Å, which fix the axes x, y and z and all fractional coordinates: a₁ = (5.9194, -0.0009, -0.0063); a₂ = (0.0014, 10.2890, -0.0021); a₃ = (1.9467, 0.0234, 11.6051). The density is that of r²SCAN+rVV10 in VASP at 600 eV, on a 4×3×2 mesh of k-points, and is tabulated on a grid of 90×150×180 points. A Hubbard U − J of 2.3 eV on the d shell of Cr is added, as calculated in VASP for this composition, chosen within the range tried to match HSE06's moment, and the structure is kept as it was relaxed, without a U and with the relaxation's own spins. The spins are in the lowest collinear order that was found for a cell of 26 atoms, with all parallel.

```
       N       E                     dE             d eps       ncg     rms          rms(c)
DAV:   1     0.414524853628E+04    0.41452E+04   -0.88844E+04 13470   0.542E+03
DAV:   2     0.113356041401E+04   -0.30117E+04   -0.27679E+04 15552   0.178E+03
DAV:   3     0.106577129670E+02   -0.11229E+04   -0.10547E+04 15878   0.718E+02
DAV:   4    -0.274020262552E+03   -0.28468E+03   -0.27383E+03 15776   0.474E+02
DAV:   5    -0.328039337451E+03   -0.54019E+02   -0.52235E+02 15904   0.252E+02
DAV:   6    -0.338290082449E+03   -0.10251E+02   -0.99205E+01 15904   0.120E+02    0.490E+01
DAV:   7    -0.254391324925E+03    0.83899E+02   -0.13003E+02 15424   0.119E+02    0.241E+01
DAV:   8    -0.259278314846E+03   -0.48870E+01   -0.19745E+01 15888   0.481E+01    0.205E+01
DAV:   9    -0.260689136992E+03   -0.14108E+01   -0.46268E+00 15760   0.314E+01    0.122E+01
DAV:  10    -0.260856440627E+03   -0.16730E+00   -0.24537E+00 15704   0.181E+01    0.534E+00
DAV:  11    -0.261146533340E+03   -0.29009E+00   -0.56676E-01 15800   0.957E+00    0.223E+00
DAV:  12    -0.261125125366E+03    0.21408E-01   -0.11036E-01 15696   0.639E+00    0.114E+00
DAV:  13    -0.261115248392E+03    0.98770E-02   -0.53112E-02 15512   0.249E+00    0.683E-01
DAV:  14    -0.261112591310E+03    0.26571E-02   -0.15663E-02 15400   0.180E+00    0.294E-01
DAV:  15    -0.261110417026E+03    0.21743E-02   -0.39046E-03 15416   0.916E-01    0.226E-01
DAV:  16    -0.261108430079E+03    0.19869E-02   -0.96944E-04 15360   0.555E-01    0.145E-01
DAV:  17    -0.261106775673E+03    0.16544E-02   -0.19392E-03 14928   0.530E-01    0.181E-01
DAV:  18    -0.261106498433E+03    0.27724E-03   -0.29480E-03 13816   0.331E-01    0.783E-02
DAV:  19    -0.261106515234E+03   -0.16801E-04   -0.97398E-04 13224   0.215E-01    0.506E-02
DAV:  20    -0.261106527284E+03   -0.12049E-04   -0.14447E-04 11752   0.139E-01    0.283E-02
DAV:  21    -0.261106518431E+03    0.88527E-05   -0.41246E-05  8248   0.148E-01    0.151E-02
DAV:  22    -0.261106523023E+03   -0.45921E-05   -0.15223E-04 11824   0.617E-02    0.111E-02
DAV:  23    -0.261106524684E+03   -0.16607E-05   -0.61545E-06  6256   0.503E-02
   1 F= -.26110652E+03 E0= -.26110652E+03  d E =-.411725E-47  mag=    12.0002
```

This is critic2's table, with the atoms in order of atomic number. Volumes are in bohr³, each of 0.14818 Å³. The last column has the valence electrons in each basin, and the columns cp, ncp and mult, which label the sites, aren't used. Nor are Pop and Lap, the sums of the whole density and its Laplacian, which the cusps spoil.

```
* Integrated atomic properties
# Integrable properties 1 to 4
# Id   cp   ncp   Name  Z   mult     Volume            Pop             Lap          electrons
  1    1    1      Cl   17  --   2.55537925E+02  1.70613902E+01 -5.51946821E-01  7.51035741E+00
  2    2    2      Cl   17  --   2.55721067E+02  1.71985255E+01 -6.49154828E-02  7.50991041E+00
  3    3    3      Cl   17  --   2.55768355E+02  1.76056452E+01  1.54848836E-01  7.50971964E+00
  4    4    4      Cl   17  --   2.55848343E+02  1.70507563E+01  2.18663746E-01  7.50995623E+00
  5    5    5      Cl   17  --   1.89274597E+02  1.74585236E+01 -4.70308368E-02  7.56372208E+00
  6    6    6      Cl   17  --   1.84154526E+02  1.71914170E+01  2.18489225E-01  7.56437570E+00
  7    7    7      Cl   17  --   1.88910481E+02  1.75596208E+01 -1.03560480E-01  7.56370021E+00
  8    8    8      Cl   17  --   1.91067713E+02  1.76041400E+01  5.75628800E-02  7.56352319E+00
  9    9    9      Cl   17  --   1.84071377E+02  1.74486391E+01  8.08609117E-02  7.56438180E+00
  10   10   10     Cl   17  --   1.89238292E+02  1.75107212E+01 -1.02212205E-01  7.56370582E+00
  11   11   11     Cl   17  --   1.84102811E+02  1.72289197E+01  1.54844021E+00  7.56447730E+00
  12   12   12     Cl   17  --   1.91253984E+02  1.76103757E+01  1.83963275E-01  7.56358240E+00
  13   13   13     Cl   17  --   1.84126027E+02  1.71384580E+01  6.56935860E-01  7.56446040E+00
  14   14   14     Cl   17  --   1.91044105E+02  1.74327765E+01  1.48451818E-01  7.56366228E+00
  15   15   15     Cl   17  --   1.89231665E+02  1.74537334E+01 -6.63061104E-02  7.56373744E+00
  16   16   16     Cl   17  --   1.91276376E+02  1.74408009E+01 -1.61048378E-01  7.56354125E+00
  17   17   17     Cl   17  --   2.55592070E+02  1.72489947E+01 -8.16708706E-01  7.51027290E+00
  18   18   18     Cl   17  --   2.55738041E+02  1.71825359E+01 -3.78061270E-01  7.51021098E+00
  19   19   19     Cl   17  --   2.55634558E+02  1.76726661E+01 -3.73452275E-01  7.50975986E+00
  20   20   20     Cl   17  --   2.55643805E+02  1.69941353E+01 -4.45433115E-01  7.51008651E+00
  21   21   21     Cr   24  --   5.99221105E+01  2.20805897E+01 -4.86576424E-02  1.23096068E+01
  22   22   22     Cr   24  --   5.99238501E+01  2.29124013E+01 -2.30501053E-02  1.23095952E+01
  23   23   23     Cr   24  --   5.98812272E+01  2.23281962E+01  4.58908267E-03  1.23098464E+01
  24   24   24     Cr   24  --   5.98870340E+01  2.26174520E+01 -6.01438127E-02  1.23098124E+01
  25   25   25     Sn   50  --   1.13897211E+02  4.62475635E+01 -2.69750816E-02  1.19569930E+01
  26   26   26     Sn   50  --   1.13903290E+02  7.47002107E+01 -3.30352699E-03  1.19569998E+01
------------------------------------------------------------------------------------------------
  Sum                            4.77065084E+03  5.57979189E+02 -5.96320899E-10  2.23999997E+02
```

critic2 took 6.4 s, reading the grids included, with 16 threads (AMD EPYC).

The basins hold 224.000 of the cell's 224 valence electrons, and fill 706.94 of its 706.94 Å³. An atom's charge is the valence count that the calculation gives it, less the electrons N in its basin. Its radius is that of a sphere of the basin's volume.

The moments are sums of VASP's spin density in soft-edged spheres round the atoms, as large as can be without overlapping (radii Cr 1.06 Å). They miss the spin between the spheres, so they can lie below VASP's projected moments.

| Site | Atoms | Fractional position | Valence | N | Charge (e) | Volume (Å³) | Radius (Å) | Moment in a sphere (μB) |
| --- | --- | --- | --- | --- | --- | --- | --- | --- |
| Cr1 | 1 | 0.112 0.603 0.501 | 14 | 12.310 | +1.690 | 8.88 | 1.28 | +2.75 |
| Cr2 | 1 | 0.612 0.435 0.501 | 14 | 12.310 | +1.690 | 8.88 | 1.28 | +2.75 |
| Cr3 | 1 | 0.112 0.936 0.500 | 14 | 12.310 | +1.690 | 8.87 | 1.28 | +2.75 |
| Cr4 | 1 | 0.612 0.102 0.500 | 14 | 12.310 | +1.690 | 8.87 | 1.28 | +2.75 |
| Sn1 | 1 | 0.614 0.270 0.000 | 14 | 11.957 | +2.043 | 16.88 | 1.59 | 0.00 |
| Sn2 | 1 | 0.112 0.773 0.000 | 14 | 11.957 | +2.043 | 16.88 | 1.59 | 0.00 |
| Cl1 | 1 | 0.421 0.396 0.887 | 7 | 7.510 | -0.510 | 37.87 | 2.08 | 0.00 |
| Cl2 | 1 | 0.849 0.898 0.118 | 7 | 7.510 | -0.510 | 37.89 | 2.08 | 0.00 |
| Cl3 | 1 | 0.877 0.144 0.883 | 7 | 7.510 | -0.510 | 37.90 | 2.08 | 0.00 |
| Cl4 | 1 | 0.350 0.144 0.117 | 7 | 7.510 | -0.510 | 37.91 | 2.08 | 0.00 |
| Cl5 | 1 | 0.751 0.945 0.616 | 7 | 7.564 | -0.564 | 28.05 | 1.88 | -0.02 |
| Cl6 | 1 | 0.500 0.269 0.386 | 7 | 7.564 | -0.564 | 27.29 | 1.87 | -0.02 |
| Cl7 | 1 | 0.251 0.092 0.616 | 7 | 7.564 | -0.564 | 27.99 | 1.88 | -0.02 |
| Cl8 | 1 | 0.974 0.446 0.385 | 7 | 7.564 | -0.564 | 28.31 | 1.89 | -0.02 |
| Cl9 | 1 | 0.724 0.269 0.615 | 7 | 7.564 | -0.564 | 27.28 | 1.87 | -0.02 |
| Cl10 | 1 | 0.973 0.093 0.385 | 7 | 7.564 | -0.564 | 28.04 | 1.88 | -0.02 |
| Cl11 | 1 | 0.224 0.769 0.615 | 7 | 7.564 | -0.564 | 27.28 | 1.87 | -0.02 |
| Cl12 | 1 | 0.474 0.593 0.385 | 7 | 7.564 | -0.564 | 28.34 | 1.89 | -0.02 |
| Cl13 | 1 | 0.000 0.769 0.386 | 7 | 7.564 | -0.564 | 27.28 | 1.87 | -0.02 |
| Cl14 | 1 | 0.750 0.592 0.616 | 7 | 7.564 | -0.564 | 28.31 | 1.89 | -0.02 |
| Cl15 | 1 | 0.473 0.946 0.385 | 7 | 7.564 | -0.564 | 28.04 | 1.88 | -0.02 |
| Cl16 | 1 | 0.250 0.445 0.616 | 7 | 7.564 | -0.564 | 28.34 | 1.89 | -0.02 |
| Cl17 | 1 | 0.918 0.647 0.887 | 7 | 7.510 | -0.510 | 37.87 | 2.08 | 0.00 |
| Cl18 | 1 | 0.305 0.646 0.114 | 7 | 7.510 | -0.510 | 37.90 | 2.08 | 0.00 |
| Cl19 | 1 | 0.375 0.898 0.883 | 7 | 7.510 | -0.510 | 37.88 | 2.08 | 0.00 |
| Cl20 | 1 | 0.807 0.395 0.114 | 7 | 7.510 | -0.510 | 37.88 | 2.08 | 0.00 |

For an error bar the charges were found again in r²SCAN+U with lighter settings: 500 eV, a 2×1×1 mesh, a grid of 72×128×144 points and no rVV10.

```
* Integrated atomic properties
# Integrable properties 1 to 4
# Id   cp   ncp   Name  Z   mult     Volume            Pop             Lap          electrons
  1    1    1      Cl   17  --   2.55417723E+02  1.70446112E+01  1.38725806E-01  7.50969946E+00
  2    2    2      Cl   17  --   2.55514832E+02  2.15464192E+01  5.81533584E-01  7.50910505E+00
  3    3    3      Cl   17  --   2.55563033E+02  1.72404040E+01 -1.21665939E-01  7.50891806E+00
  4    4    4      Cl   17  --   2.55637680E+02  1.72765153E+01 -2.41656838E-01  7.50909928E+00
  5    5    5      Cl   17  --   1.89215506E+02  1.91777907E+01 -1.76638211E-01  7.56307605E+00
  6    6    6      Cl   17  --   1.84375638E+02  1.69746984E+01 -2.66511675E-01  7.56429698E+00
  7    7    7      Cl   17  --   1.88856470E+02  1.83774837E+01  3.89808115E-01  7.56309278E+00
  8    8    8      Cl   17  --   1.91002206E+02  1.73873904E+01 -3.96241035E-01  7.56267064E+00
  9    9    9      Cl   17  --   1.84289181E+02  1.69340374E+01 -1.68896004E-01  7.56428393E+00
  10   10   10     Cl   17  --   1.89181386E+02  1.76247120E+01  2.03234764E-01  7.56306682E+00
  11   11   11     Cl   17  --   1.84318013E+02  1.68379911E+01  3.00945100E-02  7.56434948E+00
  12   12   12     Cl   17  --   1.91191188E+02  1.73213346E+01 -1.70553271E-02  7.56277553E+00
  13   13   13     Cl   17  --   1.84346033E+02  1.69681505E+01 -1.11704783E+00  7.56436375E+00
  14   14   14     Cl   17  --   1.90979838E+02  1.81944839E+01  1.27379734E-01  7.56288288E+00
  15   15   15     Cl   17  --   1.89171934E+02  1.77416851E+01  6.54654838E-02  7.56304627E+00
  16   16   16     Cl   17  --   1.91211604E+02  1.90354808E+01 -1.09370252E-01  7.56272349E+00
  17   17   17     Cl   17  --   2.55500314E+02  1.79984763E+01  4.13693196E-01  7.50959931E+00
  18   18   18     Cl   17  --   2.55621170E+02  1.71337279E+01  1.13642196E+00  7.50952065E+00
  19   19   19     Cl   17  --   2.55427296E+02  2.14524823E+01  6.38887733E-01  7.50893740E+00
  20   20   20     Cl   17  --   2.55514669E+02  1.68618500E+01  1.04049873E-01  7.50936633E+00
  21   21   21     Cr   24  --   5.99577199E+01  2.87090830E+01 -2.65520917E-01  1.23112496E+01
  22   22   22     Cr   24  --   5.99577473E+01  2.42181202E+01 -1.10505188E-01  1.23111807E+01
  23   23   23     Cr   24  --   5.99179641E+01  2.61651752E+01 -2.61565167E-01  1.23112099E+01
  24   24   24     Cr   24  --   5.99236152E+01  3.26086750E+01 -4.51823373E-01  1.23112105E+01
  25   25   25     Sn   50  --   1.14268259E+02  4.64781338E+01 -2.21260076E-02  1.19601251E+01
  26   26   26     Sn   50  --   1.14289822E+02  9.24970167E+01 -1.02670987E-01  1.19601457E+01
------------------------------------------------------------------------------------------------
  Sum                            4.77065084E+03  6.09805929E+02 -4.48290086E-10  2.23999996E+02
```

critic2 took 5.4 s, reading the grids included, with 16 threads (AMD EPYC).

Then they were found with those settings in the hybrid HSE06, with no U.

```
       N       E                     dE             d eps       ncg     rms          rms(c)
DAV:   1    -0.150322541237E+03   -0.15032E+03   -0.38519E+00  1760   0.166E+01    0.244E+00
DAV:   2    -0.150379050650E+03   -0.56509E-01   -0.38725E-01  2168   0.427E+00    0.303E+00
DAV:   3    -0.150380501113E+03   -0.14505E-02   -0.22173E-02  2016   0.157E+00    0.251E+00
DAV:   4    -0.150379279946E+03    0.12212E-02   -0.21792E-03  1112   0.657E-01    0.191E+00
DAV:   5    -0.150378518257E+03    0.76169E-03   -0.33861E-03  1256   0.403E-01    0.144E+00
DAV:   6    -0.150378247559E+03    0.27070E-03   -0.86598E-04   760   0.453E-01    0.108E+00
DAV:   7    -0.150378190946E+03    0.56613E-04   -0.13711E-03   792   0.415E-01    0.812E-01
DAV:   8    -0.150378177395E+03    0.13551E-04   -0.59952E-04   648   0.423E-01    0.612E-01
DAV:   9    -0.150378195817E+03   -0.18422E-04   -0.60898E-04   640   0.399E-01    0.464E-01
DAV:  10    -0.150378228287E+03   -0.32470E-04   -0.54060E-04   640   0.422E-01    0.350E-01
DAV:  11    -0.150378267249E+03   -0.38962E-04   -0.50378E-04   640   0.374E-01    0.266E-01
DAV:  12    -0.150378306968E+03   -0.39719E-04   -0.45605E-04   640   0.386E-01    0.201E-01
DAV:  13    -0.150378344397E+03   -0.37429E-04   -0.40836E-04   640   0.345E-01    0.154E-01
DAV:  14    -0.150378379061E+03   -0.34664E-04   -0.37001E-04   640   0.340E-01
   1 F= -.15037838E+03 E0= -.15037838E+03  d E =-.556709E-19  mag=    12.0000
```

```
* Integrated atomic properties
# Integrable properties 1 to 4
# Id   cp   ncp   Name  Z   mult     Volume            Pop             Lap          electrons
  1    1    1      Cl   17  --   2.55643452E+02  1.70462356E+01  1.46338082E-01  7.51183539E+00
  2    2    2      Cl   17  --   2.55762972E+02  2.15481540E+01  5.74621936E-01  7.51148242E+00
  3    3    3      Cl   17  --   2.55808264E+02  1.72422127E+01 -2.02555448E-01  7.51129199E+00
  4    4    4      Cl   17  --   2.55887113E+02  1.72783043E+01 -3.15216030E-01  7.51148951E+00
  5    5    5      Cl   17  --   1.88842846E+02  1.91675969E+01 -9.00091962E-02  7.55265732E+00
  6    6    6      Cl   17  --   1.83979315E+02  1.69642884E+01 -2.61006198E-01  7.55355964E+00
  7    7    7      Cl   17  --   1.88482289E+02  1.83672832E+01  3.76796550E-01  7.55266652E+00
  8    8    8      Cl   17  --   1.90651671E+02  1.73773176E+01 -4.13075146E-01  7.55233262E+00
  9    9    9      Cl   17  --   1.83892179E+02  1.69236223E+01 -1.56379515E-01  7.55355032E+00
  10   10   10     Cl   17  --   1.88808995E+02  1.76145513E+01  2.21986695E-01  7.55264805E+00
  11   11   11     Cl   17  --   1.83923235E+02  1.68275966E+01  1.47475384E-01  7.55363536E+00
  12   12   12     Cl   17  --   1.90844605E+02  1.73112599E+01 -1.55614445E-02  7.55245189E+00
  13   13   13     Cl   17  --   1.83950004E+02  1.69577532E+01 -9.79605933E-01  7.55363918E+00
  14   14   14     Cl   17  --   1.90630744E+02  1.81843684E+01  1.27071667E-01  7.55255216E+00
  15   15   15     Cl   17  --   1.88798170E+02  1.77315263E+01  1.57825908E-01  7.55262514E+00
  16   16   16     Cl   17  --   1.90863546E+02  1.90253663E+01 -1.37108442E-01  7.55239346E+00
  17   17   17     Cl   17  --   2.55722297E+02  1.80001389E+01  2.66958929E-01  7.51175328E+00
  18   18   18     Cl   17  --   2.55846085E+02  1.71353476E+01  1.00384110E+00  7.51164498E+00
  19   19   19     Cl   17  --   2.55676288E+02  2.14542431E+01  6.26006271E-01  7.51132354E+00
  20   20   20     Cl   17  --   2.55730761E+02  1.68634729E+01  1.17775003E-01  7.51149718E+00
  21   21   21     Cr   24  --   6.09050727E+01  2.87396534E+01 -2.62391022E-01  1.23413349E+01
  22   22   22     Cr   24  --   6.09061133E+01  2.42485938E+01 -1.11251012E-01  1.23413175E+01
  23   23   23     Cr   24  --   6.08694503E+01  2.61957083E+01 -2.59923420E-01  1.23413858E+01
  24   24   24     Cr   24  --   6.08749202E+01  3.26394680E+01 -4.20049521E-01  1.23413703E+01
  25   25   25     Sn   50  --   1.13664185E+02  4.64714987E+01  1.86042082E-03  1.19537682E+01
  26   26   26     Sn   50  --   1.13686270E+02  9.24898730E+01 -1.44425621E-01  1.19537889E+01
------------------------------------------------------------------------------------------------
  Sum                            4.77065084E+03  6.09805435E+02 -5.60123586E-10  2.23999996E+02
```

The error bar is the root of the sum of the squares of the two changes in each element's mean. It covers the settings and the choice between these two functionals, and not the choice of how to divide space.

| Element | First run (e) | Lighter settings (e) | HSE06 (e) | ± |
| --- | --- | --- | --- | --- |
| Cr | +1.690 | +1.689 | +1.659 | 0.030 |
| Sn | +2.043 | +2.040 | +2.046 | 0.007 |
| Cl | -0.542 | -0.542 | -0.536 | 0.005 |

Hirshfeld's rule divides space otherwise. It shares the density at each point among the atoms in proportion to their free, neutral densities, and usually gives smaller charges. Here it was applied to the smooth valence density of the first run.

```
* Integrated atomic properties
# Integrable properties 1 to 4
# Id   cp   ncp   Name  Z   mult     Volume            Pop             Lap          electrons
  1    1    1      Cl   17  --   2.14213776E+02  1.66811875E+01 -6.06860339E-01  7.12975154E+00
  2    2    2      Cl   17  --   2.14497709E+02  1.68187890E+01 -5.99750477E-01  7.12977240E+00
  3    3    3      Cl   17  --   2.14576418E+02  1.72259695E+01 -6.10619306E-01  7.12964109E+00
  4    4    4      Cl   17  --   2.14677963E+02  1.66710940E+01 -6.04604013E-01  7.12989169E+00
  5    5    5      Cl   17  --   1.66387515E+02  1.70366506E+01 -6.54744552E-01  7.14836148E+00
  6    6    6      Cl   17  --   1.61841805E+02  1.67682772E+01 -6.48052597E-01  7.14781432E+00
  7    7    7      Cl   17  --   1.66104424E+02  1.71377437E+01 -6.56122830E-01  7.14833913E+00
  8    8    8      Cl   17  --   1.67983669E+02  1.71824123E+01 -6.55031380E-01  7.14829193E+00
  9    9    9      Cl   17  --   1.61733290E+02  1.70254500E+01 -6.51108028E-01  7.14777498E+00
  10   10   10     Cl   17  --   1.66379093E+02  1.70888826E+01 -6.54800130E-01  7.14837938E+00
  11   11   11     Cl   17  --   1.61810834E+02  1.68056921E+01 -6.49656811E-01  7.14783088E+00
  12   12   12     Cl   17  --   1.68125667E+02  1.71886856E+01 -6.55456612E-01  7.14838606E+00
  13   13   13     Cl   17  --   1.61824887E+02  1.67152764E+01 -6.48844212E-01  7.14785792E+00
  14   14   14     Cl   17  --   1.67944948E+02  1.70110264E+01 -6.54442585E-01  7.14840696E+00
  15   15   15     Cl   17  --   1.66362556E+02  1.70318386E+01 -6.53800627E-01  7.14835418E+00
  16   16   16     Cl   17  --   1.68155896E+02  1.70190571E+01 -6.54433219E-01  7.14829411E+00
  17   17   17     Cl   17  --   2.14222525E+02  1.68688499E+01 -6.02680393E-01  7.12972546E+00
  18   18   18     Cl   17  --   2.14390436E+02  1.68023901E+01 -6.01644342E-01  7.12966223E+00
  19   19   19     Cl   17  --   2.14474668E+02  1.72929958E+01 -6.03686877E-01  7.12968770E+00
  20   20   20     Cl   17  --   2.14275142E+02  1.66139520E+01 -6.04894854E-01  7.12949912E+00
  21   21   21     Cr   24  --   1.29044351E+02  2.33513696E+01  1.97327351E+00  1.35608129E+01
  22   22   22     Cr   24  --   1.28966967E+02  2.41831712E+01  1.96627981E+00  1.35607929E+01
  23   23   23     Cr   24  --   1.30091188E+02  2.35986104E+01  1.96488974E+00  1.35606557E+01
  24   24   24     Cr   24  --   1.30083187E+02  2.38878433E+01  1.96623655E+00  1.35606029E+01
  25   25   25     Sn   50  --   2.76239673E+02  4.77596787E+01  2.40999140E+00  1.34707189E+01
  26   26   26     Sn   50  --   2.76242253E+02  7.62122951E+01  2.39056318E+00  1.34706916E+01
------------------------------------------------------------------------------------------------
  Sum                            4.77065084E+03  5.57979189E+02  2.41025555E-09  2.23999997E+02
```

critic2 took 9.0 s, reading the grids included, with 16 threads (AMD EPYC).

| Element | Valence | Mean N | Hirshfeld charge (e) | Bader charge (e) |
| --- | --- | --- | --- | --- |
| Cr | 14 | 13.561 | +0.439 | +1.690 |
| Sn | 14 | 13.471 | +0.529 | +2.043 |
| Cl | 7 | 7.141 | -0.141 | -0.542 |

The nominal charges are oxidation states that were assumed with the composition, and not calculated, so they need not be this structure's. Against them the mean Bader charges are Cr +1.69 for +3 (56%), Sn +2.04 for +4 (51%) and Cl -0.54 for -1 (54%).

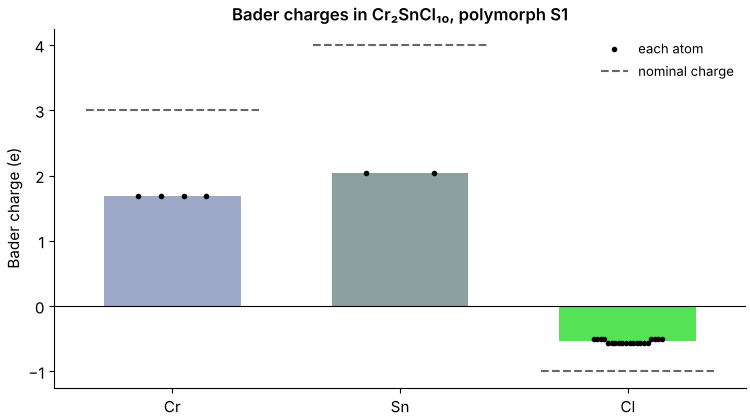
The Bader charge of each atom (dots) and each element's mean (bars), with the assumed nominal charges (dashed).

Neighbours are pairs with no third atom in the sphere that they span, and within 1.2 times either atom's nearest distance, with each distance scaled by the two covalent radii. A contact with under a fifth of the density of the densest one between the same elements is left out, as is one whose line dips twice. Along each pair's straight line the density of all electrons was interpolated, and its least value found. That lies close to the bond critical point of an unbent bond. It is low where closed shells touch, and higher where electrons are shared. Its place divides the distance into two radii.

| Pair | Distance (Å) | In the cell | Least density (e/Å³) | First radius (Å) | Second radius (Å) |
| --- | --- | --- | --- | --- | --- |
| Sn1–Cl3 | 2.300 | 1 | 0.657 | 1.08 | 1.22 |
| Sn1–Cl20 | 2.300 | 1 | 0.658 | 1.08 | 1.22 |
| Sn1–Cl1 | 2.300 | 1 | 0.657 | 1.08 | 1.22 |
| Sn2–Cl17 | 2.300 | 1 | 0.657 | 1.08 | 1.22 |
| Sn2–Cl18 | 2.300 | 1 | 0.657 | 1.08 | 1.22 |
| Sn2–Cl2 | 2.300 | 1 | 0.656 | 1.08 | 1.22 |
| Sn2–Cl19 | 2.300 | 1 | 0.656 | 1.08 | 1.22 |
| Sn1–Cl4 | 2.301 | 1 | 0.656 | 1.08 | 1.22 |
| Cr1–Cl13 | 2.340 | 1 | 0.443 | 1.03 | 1.31 |
| Cr1–Cl11 | 2.340 | 1 | 0.443 | 1.03 | 1.31 |
| Cr2–Cl9 | 2.340 | 1 | 0.443 | 1.03 | 1.31 |
| Cr2–Cl6 | 2.340 | 1 | 0.443 | 1.03 | 1.31 |
| Cr3–Cl13 | 2.340 | 1 | 0.443 | 1.03 | 1.31 |
| Cr3–Cl15 | 2.340 | 1 | 0.442 | 1.03 | 1.31 |
| Cr3–Cl11 | 2.340 | 1 | 0.443 | 1.03 | 1.31 |
| Cr4–Cl7 | 2.340 | 1 | 0.442 | 1.03 | 1.31 |
| Cr4–Cl6 | 2.340 | 1 | 0.443 | 1.03 | 1.31 |
| Cr4–Cl10 | 2.340 | 1 | 0.442 | 1.03 | 1.31 |
| Cr4–Cl9 | 2.340 | 1 | 0.443 | 1.03 | 1.31 |
| Cr3–Cl5 | 2.341 | 1 | 0.442 | 1.03 | 1.31 |
| Cr1–Cl8 | 2.344 | 1 | 0.438 | 1.03 | 1.31 |
| Cr1–Cl16 | 2.344 | 1 | 0.439 | 1.03 | 1.31 |
| Cr2–Cl12 | 2.344 | 1 | 0.438 | 1.03 | 1.31 |
| Cr2–Cl14 | 2.344 | 1 | 0.438 | 1.03 | 1.31 |
| Cr1–Cl12 | 2.345 | 1 | 0.437 | 1.03 | 1.31 |
| Cr1–Cl14 | 2.345 | 1 | 0.437 | 1.03 | 1.31 |
| Cr2–Cl16 | 2.345 | 1 | 0.437 | 1.03 | 1.31 |
| Cr2–Cl8 | 2.345 | 1 | 0.437 | 1.03 | 1.31 |
| Cr3–Cl10 | 2.346 | 1 | 0.435 | 1.03 | 1.31 |
| Cr3–Cl7 | 2.346 | 1 | 0.436 | 1.03 | 1.31 |
| Cr4–Cl5 | 2.346 | 1 | 0.435 | 1.03 | 1.31 |
| Cr4–Cl15 | 2.346 | 1 | 0.435 | 1.03 | 1.31 |

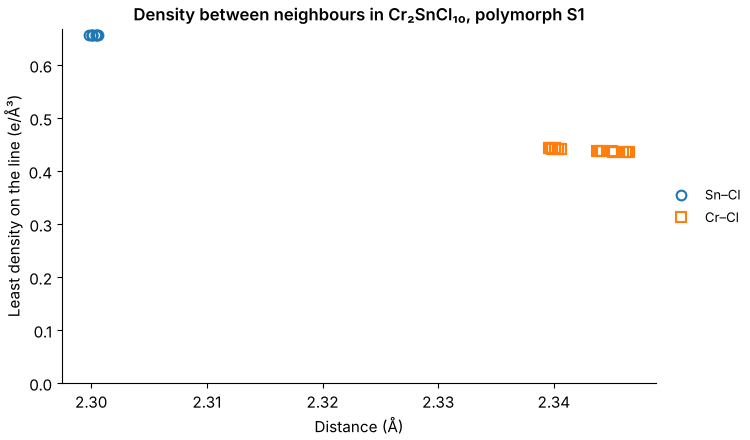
The least electron density on the straight line between each pair of neighbours, against their distance.

This is the density in e/Å³ along the densest contact of each pair of elements, against the share of the way from the first atom to the second.

| Share | Sn–Cl, 2.30 Å | Cr–Cl, 2.34 Å |
| --- | --- | --- |
| 0.15 | 27.7 | 13.4 |
| 0.20 | 16.2 | 7.59 |
| 0.25 | 7.34 | 3.47 |
| 0.30 | 3.11 | 1.53 |
| 0.35 | 1.45 | 0.755 |
| 0.40 | 0.855 | 0.488 |
| 0.45 | 0.673 | 0.445 |
| 0.50 | 0.672 | 0.51 |
| 0.55 | 0.769 | 0.652 |
| 0.60 | 0.95 | 0.872 |
| 0.65 | 1.21 | 1.18 |
| 0.70 | 1.54 | 1.57 |
| 0.75 | 1.88 | 1.96 |
| 0.80 | 2.56 | 2.57 |
| 0.85 | 7.84 | 7.23 |

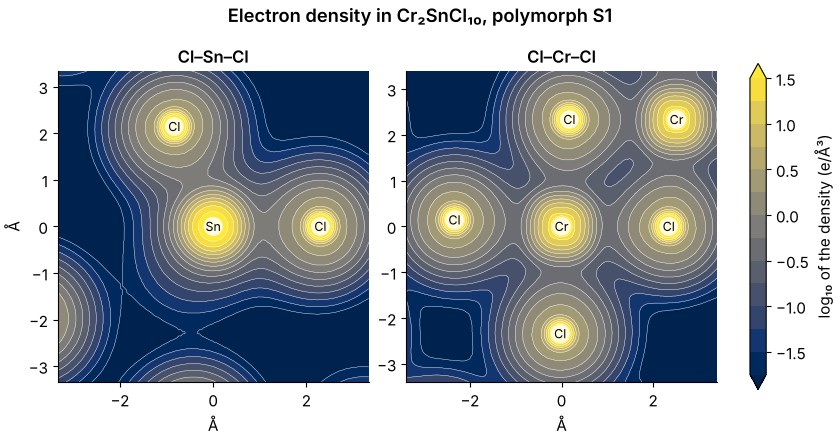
The density of all electrons in planes through Cl–Sn–Cl and Cl–Cr–Cl, with contours a quarter of a decade apart. Atoms within 0.35 Å of a plane are labelled.

The electron localisation function, ELF, is near 1 where electrons pair, 0.5 in a uniform gas, and near 0 between closed shells. It was found from the smooth valence orbitals, as the mean of the two spins', on a grid of 36×64×72 points, so it is only qualitative near a nucleus, and means nothing inside the cores. These are its values along the same lines.

| Share | Sn–Cl | Cr–Cl |
| --- | --- | --- |
| 0.25 | 0.07 | 0.58 |
| 0.30 | 0.17 | 0.38 |
| 0.35 | 0.26 | 0.16 |
| 0.40 | 0.31 | 0.10 |
| 0.45 | 0.36 | 0.23 |
| 0.50 | 0.51 | 0.53 |
| 0.55 | 0.68 | 0.78 |
| 0.60 | 0.78 | 0.86 |
| 0.65 | 0.81 | 0.88 |
| 0.70 | 0.79 | 0.87 |
| 0.75 | 0.72 | 0.82 |

| Pair | Mean ELF where the density is least |
| --- | --- |
| Sn–Cl | 0.41 |
| Cr–Cl | 0.19 |

Its maxima above 0.6 that lie over 0.45 Å from every nucleus mark bonding pairs, lone pairs, or the closed outer shell of an anion or a cation. One this close to a heavy atom can lie inside its core. In a void with almost no density the function is unreliable. Those over 0.5 Å beyond the nearest atom's covalent radius aren't listed. This is the highest beside each site.

| Nearest site | ELF | Fractional position | Distance (Å) | Next nearest | Its distance (Å) |
| --- | --- | --- | --- | --- | --- |
| Cl9 | 0.91 | 0.861 0.266 0.611 | 0.81 | Cr4 | 2.71 |
| Cl11 | 0.91 | 0.361 0.766 0.611 | 0.81 | Cr1 | 2.70 |
| Cl5 | 0.91 | 0.694 0.875 0.611 | 0.80 | Cr3 | 2.67 |
| Cl7 | 0.91 | 0.194 0.156 0.611 | 0.74 | Cr4 | 2.66 |
| Cl15 | 0.91 | 0.528 0.875 0.389 | 0.80 | Cr3 | 2.67 |
| Cl16 | 0.91 | 0.194 0.375 0.611 | 0.80 | Cr2 | 2.67 |
| Cl14 | 0.91 | 0.694 0.656 0.611 | 0.74 | Cr1 | 2.66 |
| Cl8 | 0.91 | 0.028 0.375 0.389 | 0.80 | Cr2 | 2.67 |
| Cl13 | 0.91 | 0.861 0.766 0.389 | 0.82 | Cr1 | 2.72 |
| Cl6 | 0.91 | 0.361 0.266 0.389 | 0.82 | Cr4 | 2.72 |
| Cl10 | 0.91 | 0.028 0.156 0.389 | 0.73 | Cr4 | 2.65 |
| Cl12 | 0.91 | 0.528 0.656 0.389 | 0.73 | Cr1 | 2.65 |
| Cl1 | 0.91 | 0.333 0.438 0.931 | 0.79 | Sn1 | 2.62 |
| Cl20 | 0.91 | 0.861 0.344 0.153 | 0.80 | Sn1 | 2.61 |
| Cl3 | 0.91 | 0.972 0.125 0.917 | 0.77 | Sn1 | 2.65 |
| Cl17 | 0.91 | 0.833 0.609 0.931 | 0.76 | Sn2 | 2.58 |
| Cl2 | 0.91 | 0.750 0.906 0.083 | 0.77 | Sn2 | 2.60 |
| Cl4 | 0.91 | 0.250 0.125 0.083 | 0.79 | Sn1 | 2.67 |
| Cl18 | 0.91 | 0.333 0.688 0.167 | 0.79 | Sn2 | 2.67 |
| Cl19 | 0.91 | 0.472 0.922 0.917 | 0.79 | Sn2 | 2.68 |
| Cr3 | 0.78 | 0.111 0.938 0.542 | 0.48 | Cl7 | 2.06 |
| Cr2 | 0.78 | 0.611 0.438 0.542 | 0.48 | Cl14 | 2.05 |
| Cr1 | 0.78 | 0.167 0.641 0.486 | 0.52 | Cl12 | 2.07 |
| Cr4 | 0.78 | 0.667 0.141 0.486 | 0.52 | Cl10 | 2.06 |

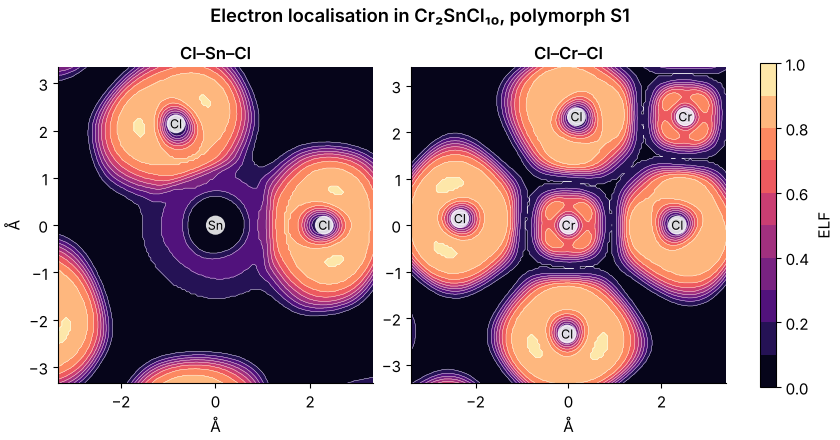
The electron localisation function of the valence electrons in planes through Cl–Sn–Cl and Cl–Cr–Cl. Atoms within 0.35 Å of a plane are labelled, and values inside their cores mean nothing. Any specks or ragged edges where the density is low are numerical noise.

VASP averages an electron's electrostatic energy in the smooth density over a small sphere round each nucleus. Between atoms of one element, a lower energy tends to bind the core electrons more tightly. It isn't a core level, which also feels exchange and correlation, and the true shape of the atom's own shells inside its sphere. So calculated core levels can split by more or less. These are VASP's values in eV, with the atoms in order of atomic number.

```
 average (electrostatic) potential at core
       1-152.0119       2-152.0237       3-152.0254       4-152.0224       5-152.0853
       6-152.0722       7-152.0852       8-152.0845       9-152.0733      10-152.0847
      11-152.0721      12-152.0841      13-152.0712      14-152.0845      15-152.0847
      16-152.0849      17-152.0124      18-152.0124      19-152.0240      20-152.0143
      21-102.7907      22-102.7912      23-102.7886      24-102.7897      25 -85.4777
      26 -85.4778
```

| Site | Energy at the core (eV) | Below the element's mean (eV) | Madelung potential of the Bader charges (V) | Of the nominal charges (V) |
| --- | --- | --- | --- | --- |
| Cr1 | -102.791 | 0.00 | -12.21 | -21.83 |
| Cr2 | -102.791 | 0.00 | -12.21 | -21.83 |
| Cr3 | -102.789 | 0.00 | -12.20 | -21.80 |
| Cr4 | -102.790 | 0.00 | -12.20 | -21.81 |
| Sn1 | -85.478 | 0.00 | -15.11 | -29.32 |
| Sn2 | -85.478 | 0.00 | -15.11 | -29.32 |
| Cl1 | -152.012 | -0.04 | +4.84 | +9.74 |
| Cl2 | -152.024 | -0.03 | +4.80 | +9.69 |
| Cl3 | -152.025 | -0.03 | +4.80 | +9.69 |
| Cl4 | -152.022 | -0.03 | +4.80 | +9.68 |
| Cl5 | -152.085 | +0.03 | +6.95 | +12.16 |
| Cl6 | -152.072 | +0.02 | +7.15 | +12.53 |
| Cl7 | -152.085 | +0.03 | +6.95 | +12.16 |
| Cl8 | -152.084 | +0.03 | +6.95 | +12.16 |
| Cl9 | -152.073 | +0.02 | +7.15 | +12.54 |
| Cl10 | -152.085 | +0.03 | +6.95 | +12.16 |
| Cl11 | -152.072 | +0.02 | +7.15 | +12.54 |
| Cl12 | -152.084 | +0.03 | +6.95 | +12.16 |
| Cl13 | -152.071 | +0.02 | +7.15 | +12.53 |
| Cl14 | -152.084 | +0.03 | +6.95 | +12.16 |
| Cl15 | -152.085 | +0.03 | +6.95 | +12.16 |
| Cl16 | -152.085 | +0.03 | +6.95 | +12.17 |
| Cl17 | -152.012 | -0.04 | +4.84 | +9.74 |
| Cl18 | -152.012 | -0.04 | +4.83 | +9.73 |
| Cl19 | -152.024 | -0.03 | +4.80 | +9.68 |
| Cl20 | -152.014 | -0.04 | +4.84 | +9.74 |

The Madelung potentials are Ewald sums over point charges at the other nuclei. A higher one binds electrons more tightly, but it leaves out the atom's own charge and the shapes of its neighbours, so it need not follow small shifts. Their energy, E = ½ Σ qV, is -4.07 eV per atom with the Bader charges and -13.87 with the nominal ones.

## Thermal expansion and heat capacity of polymorph S1

The phonons here are calculated in the learned interatomic potential that was used for the structure search.

A harmonic crystal doesn't expand. A real one does because its frequencies change with strain, so that straining it can lower the phonons' free energy at the cost of some elastic energy. Two routes are taken. The first expands to first order about the static structure, which gives every direction. The second finds the least of the free energy over several volumes, which also gives the bulk modulus against temperature, but it keeps the static shape of the cell at each volume. Neither includes the change of frequency that the phonons' own amplitudes bring.

### Polymorph S1

The structure (P1, 26 atoms) was taken from DFT and relaxed again in the learned potential, since phonons need a structure at rest in the forces that are used. Its volume went from 27.190 to 26.888 Å³ per atom, a change of −1.1%, and the furthest that an atom moved within the cell was 0.029 Å. The conventional cell is then a = 5.896, b = 10.270 and c = 11.712 Å, with α = 90.0°, β = 99.6° and γ = 90.0°.

The force constants come from moving each of the 26 atoms of the primitive cell by ±0.02 Å along three axes, in a supercell of 1612 atoms whose shortest repeat is 36.6 Å. On a mesh of 14×8×6 wave vectors, which avoids Γ, the frequencies reach 12.46 THz and average 5.95 THz. The lowest is 0.15 THz, so none is imaginary.

The mesh's modes are spread as follows, per atom of the crystal. Each mode is divided among the elements by their shares of its kinetic energy.

| Frequency (THz) | All | Cl | Cr | Sn |
| --- | --- | --- | --- | --- |
| 0.00 to 0.42 | 0.0149 | 0.0086 | 0.0010 | 0.0053 |
| 0.42 to 0.83 | 0.1772 | 0.1109 | 0.0038 | 0.0625 |
| 0.83 to 1.25 | 0.1180 | 0.0924 | 0.0070 | 0.0186 |
| 1.25 to 1.66 | 0.1489 | 0.1176 | 0.0135 | 0.0178 |
| 1.66 to 2.08 | 0.1163 | 0.0921 | 0.0134 | 0.0108 |
| 2.08 to 2.49 | 0.0643 | 0.0516 | 0.0113 | 0.0015 |
| 2.49 to 2.91 | 0.0600 | 0.0485 | 0.0113 | 0.0002 |
| 2.91 to 3.32 | 0.1416 | 0.1290 | 0.0114 | 0.0011 |
| 3.32 to 3.74 | 0.2139 | 0.1875 | 0.0089 | 0.0175 |
| 3.74 to 4.15 | 0.2422 | 0.1985 | 0.0118 | 0.0319 |
| 4.15 to 4.57 | 0.1566 | 0.1341 | 0.0222 | 0.0004 |
| 4.57 to 4.98 | 0.0513 | 0.0412 | 0.0101 | 0.0000 |
| 4.98 to 5.40 | 0.0659 | 0.0519 | 0.0140 | 0.0000 |
| 5.40 to 5.81 | 0.0991 | 0.0777 | 0.0215 | 0.0000 |
| 5.81 to 6.23 | 0.0889 | 0.0565 | 0.0325 | 0.0000 |
| 6.23 to 6.64 | 0.0100 | 0.0065 | 0.0035 | 0.0000 |
| 7.06 to 7.48 | 0.0140 | 0.0139 | 0.0000 | 0.0000 |
| 7.48 to 7.89 | 0.1635 | 0.1620 | 0.0015 | 0.0000 |
| 7.89 to 8.31 | 0.1303 | 0.1287 | 0.0015 | 0.0000 |
| 8.72 to 9.14 | 0.0968 | 0.0961 | 0.0007 | 0.0000 |
| 9.14 to 9.55 | 0.1339 | 0.0956 | 0.0383 | 0.0000 |
| 9.55 to 9.97 | 0.0769 | 0.0369 | 0.0400 | 0.0000 |
| 9.97 to 10.38 | 0.0333 | 0.0153 | 0.0180 | 0.0000 |
| 10.38 to 10.80 | 0.0630 | 0.0282 | 0.0347 | 0.0001 |
| 10.80 to 11.21 | 0.1588 | 0.1098 | 0.0487 | 0.0003 |
| 11.21 to 11.63 | 0.1122 | 0.0442 | 0.0672 | 0.0008 |
| 11.63 to 12.04 | 0.0722 | 0.0486 | 0.0080 | 0.0156 |
| 12.04 to 12.46 | 0.1759 | 0.1238 | 0.0056 | 0.0465 |

#### Heat capacity and entropy

With x = hν/kT, a mode adds k·x²eˣ/(eˣ − 1)² to the heat capacity, k[x/(eˣ − 1) − ln(1 − e⁻ˣ)] to the entropy, and hν/2 + kT ln(1 − e⁻ˣ) to the free energy. These are averaged over the mesh, and given per atom. The mean square frequency is 49.45 THz², which corresponds to a Debye temperature of (h/k)·√(5⟨ν²⟩/3) = 436 K.

| T (K) | Free energy (meV) | Energy (meV) | Entropy (k) | Cv (k) | Cv (J/(g K)) |
| --- | --- | --- | --- | --- | --- |
| 0 | 36.91 | 36.91 | 0.0000 | 0.0000 | 0.0000 |
| 30 | 36.52 | 37.53 | 0.3914 | 0.5460 | 0.1022 |
| 40 | 36.10 | 38.09 | 0.5763 | 0.7482 | 0.1401 |
| 50 | 35.53 | 38.82 | 0.7641 | 0.9393 | 0.1759 |
| 75 | 33.38 | 41.30 | 1.2258 | 1.3515 | 0.2531 |
| 100 | 30.26 | 44.59 | 1.6622 | 1.6875 | 0.3160 |
| 125 | 26.24 | 48.52 | 2.0689 | 1.9565 | 0.3664 |
| 150 | 21.37 | 52.97 | 2.4449 | 2.1654 | 0.4055 |
| 200 | 9.36 | 62.97 | 3.1101 | 2.4476 | 0.4583 |
| 250 | −5.29 | 73.90 | 3.6758 | 2.6152 | 0.4897 |
| 300 | −22.20 | 85.41 | 4.1626 | 2.7194 | 0.5092 |
| 350 | −41.07 | 97.29 | 4.5872 | 2.7874 | 0.5220 |
| 400 | −61.66 | 109.40 | 4.9627 | 2.8339 | 0.5307 |
| 450 | −83.78 | 121.69 | 5.2985 | 2.8669 | 0.5369 |
| 500 | −107.27 | 134.09 | 5.6018 | 2.8911 | 0.5414 |
| 600 | −157.89 | 159.16 | 6.1320 | 2.9233 | 0.5474 |
| 700 | −212.73 | 184.44 | 6.5843 | 2.9432 | 0.5512 |
| 800 | −271.20 | 209.87 | 6.9782 | 2.9563 | 0.5536 |
| 900 | −332.87 | 235.38 | 7.3270 | 2.9653 | 0.5553 |
| 1000 | −397.38 | 260.96 | 7.6397 | 2.9718 | 0.5565 |

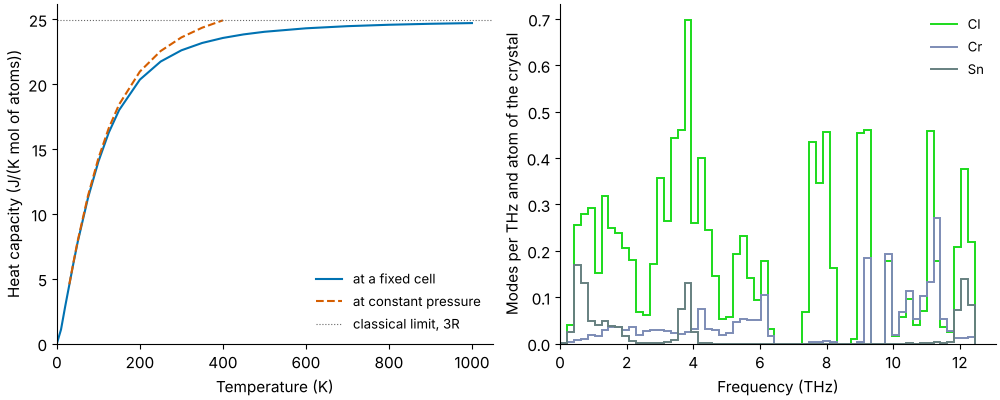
The lattice's heat capacity in S1 (left), and the density of the phonons from which it comes, divided among the elements by their shares of each mode's kinetic energy (right). The curve at constant pressure ends before the strain from warming passes 1.7% in the mean or 3% in one direction.

#### Stiffness

The cell was strained by ±0.6% in each of the six Voigt directions, with shears as engineering strains, and its atoms were relaxed each time. x, y and z are the Cartesian axes in which the conventional cell's unit vectors are a = (−1.000, 0.000, 0.000), b = (0.000, −1.000, 0.001), c = (0.167, 0.001, 0.986). Stresses are in GPa, and positive in tension.

| Strain | xx | yy | zz | yz | xz | xy | Energy (meV/atom) | Largest shift (Å) |
| --- | --- | --- | --- | --- | --- | --- | --- | --- |
| +xx | 0.233 | 0.064 | 0.021 | 0.000 | −0.002 | 0.000 | 0.121 | 0.011 |
| −xx | −0.242 | −0.067 | −0.022 | 0.000 | 0.002 | 0.000 | 0.124 | 0.010 |
| +yy | 0.065 | 0.231 | 0.024 | 0.000 | 0.001 | 0.000 | 0.120 | 0.007 |
| −yy | −0.066 | −0.238 | −0.025 | 0.000 | −0.001 | 0.000 | 0.122 | 0.007 |
| +zz | 0.020 | 0.023 | 0.107 | 0.000 | 0.001 | 0.000 | 0.057 | 0.008 |
| −zz | −0.023 | −0.026 | −0.118 | 0.000 | −0.001 | 0.000 | 0.061 | 0.008 |
| +yz | 0.000 | 0.000 | 0.000 | 0.007 | 0.000 | 0.001 | 0.006 | 0.016 |
| −yz | 0.000 | 0.000 | −0.001 | −0.007 | 0.000 | −0.001 | 0.006 | 0.016 |
| +xz | −0.002 | 0.001 | 0.000 | 0.000 | 0.022 | 0.000 | 0.014 | 0.008 |
| −xz | 0.002 | −0.001 | −0.003 | 0.000 | −0.022 | 0.000 | 0.014 | 0.008 |
| +xy | −0.001 | −0.001 | 0.000 | 0.001 | 0.000 | 0.090 | 0.048 | 0.006 |
| −xy | −0.001 | −0.001 | 0.000 | −0.001 | 0.000 | −0.090 | 0.048 | 0.006 |

Each column of the stiffness is the difference between two such stresses over 0.012. So C₁₁ = (0.233 − (−0.242))/0.012 = 39.5 GPa. Making the matrix symmetric and giving it the relaxed structure's symmetry changes no entry by more than 0.1 GPa.

| C (GPa) | xx | yy | zz | yz | xz | xy |
| --- | --- | --- | --- | --- | --- | --- |
| xx | 39.5 | 10.9 | 3.6 | 0.0 | −0.3 | 0.0 |
| yy | 10.9 | 39.1 | 4.1 | 0.0 | 0.2 | 0.0 |
| zz | 3.6 | 4.1 | 18.7 | 0.0 | 0.2 | 0.0 |
| yz | 0.0 | 0.0 | 0.0 | 1.2 | 0.0 | 0.2 |
| xz | −0.3 | 0.2 | 0.2 | 0.0 | 3.6 | 0.0 |
| xy | 0.0 | 0.0 | 0.0 | 0.2 | 0.0 | 15.0 |

Its least eigenvalue is 1.2 GPa, so it resists every strain. Its inverse is the compliance S, and one over the sum of S's upper left nine entries is the static bulk modulus under even pressure, 12.6 GPa.

#### Grüneisen parameters

The force constants were calculated again in each of the twelve strained cells. A mode with eigenvector e and angular frequency ω then has γᵢ = −⟨e|∂D/∂εᵢ|e⟩/(2ω²) = −∂ln ω/∂εᵢ, where D is the dynamical matrix, and its volume parameter is the mean of γ along x, y and z. The optical modes at Γ are these. Each tensor is given the relaxed structure's symmetry, since a supercell can have less. Modes within 0.005 THz share their mean. No separate long-range electric term is added to the phonons, so the splitting of longitudinal from transverse optical modes is missing at Γ and rough near it.

| Mode | THz | Mostly | γ xx | γ yy | γ zz | γ volume |
| --- | --- | --- | --- | --- | --- | --- |
| 4 | 0.44 | Cl 61% | 1.66 | 1.03 | 8.94 | 3.88 |
| 5 | 0.54 | Cl 63% | 2.98 | 2.06 | 8.09 | 4.37 |
| 6 | 0.63 | Cl 62% | 9.74 | 4.10 | 7.43 | 7.09 |
| 7 | 0.75 | Cl 63% | 8.66 | 5.28 | 2.77 | 5.57 |
| 8 | 0.88 | Cl 74% | 5.81 | 3.85 | 4.13 | 4.60 |
| 9 | 0.94 | Cl 100% | 8.92 | 4.09 | −0.05 | 4.32 |
| 10 | 1.27 | Cl 95% | 1.60 | 2.75 | 5.95 | 3.43 |
| 11 | 1.44 | Cl 98% | 3.06 | 2.59 | 5.63 | 3.76 |
| 12 | 1.51 | Cl 62% | 2.00 | 1.65 | 6.68 | 3.44 |
| 13 | 1.63 | Cl 62% | 2.46 | 3.61 | 2.83 | 2.97 |
| 14 | 1.71 | Cl 73% | 3.88 | 0.82 | 4.06 | 2.92 |
| 15 | 1.77 | Cl 83% | 0.94 | 2.50 | 3.47 | 2.30 |
| 16 | 2.23 | Cl 97% | 0.63 | 3.78 | 2.63 | 2.34 |
| 17 | 2.24 | Cl 61% | 1.26 | 0.83 | 1.47 | 1.19 |
| 18 | 2.42 | Cl 84% | 0.19 | 2.73 | 1.97 | 1.63 |
| 19 | 2.93 | Cl 100% | 0.58 | −0.06 | 0.49 | 0.34 |
| 20 | 3.01 | Cl 100% | 1.11 | 0.07 | 0.69 | 0.62 |
| 21 | 3.17 | Cl 100% | 0.82 | 0.81 | 0.52 | 0.72 |
| 22 | 3.40 | Cl 100% | 0.65 | 1.03 | 0.27 | 0.65 |
| 23 | 3.47 | Cl 99% | 0.73 | 0.77 | 0.56 | 0.69 |
| 24 | 3.55 | Cl 88% | 0.59 | 0.80 | 0.41 | 0.60 |
| 25 | 3.60 | Cl 73% | −0.12 | 0.12 | 0.46 | 0.16 |
| 26 | 3.63 | Cl 82% | 0.32 | 0.36 | 0.60 | 0.43 |
| 27 | 3.64 | Cl 99% | 0.48 | 1.53 | 1.18 | 1.06 |
| 28 | 3.69 | Cl 75% | −0.13 | 0.20 | 0.51 | 0.19 |
| 29 | 3.80 | Cl 95% | 2.17 | 2.06 | 0.18 | 1.47 |
| 30 | 3.90 | Cl 78% | 0.05 | 0.44 | −0.18 | 0.10 |
| 31 | 3.93 | Cl 84% | 0.09 | 0.95 | 0.32 | 0.45 |
| 32 | 3.97 | Cl 83% | 0.31 | 0.52 | 0.60 | 0.48 |
| 33 | 4.09 | Cl 77% | 0.38 | 1.61 | 0.20 | 0.73 |
| 34 | 4.21 | Cl 95% | 1.04 | 0.49 | 0.32 | 0.62 |
| 35 | 4.22 | Cl 84% | 1.04 | 0.49 | 0.32 | 0.62 |
| 36 | 4.24 | Cl 68% | 0.50 | 0.93 | 0.29 | 0.58 |
| 37 | 4.57 | Cl 73% | 0.73 | 0.31 | 0.19 | 0.41 |
| 38 | 4.92 | Cl 100% | 1.55 | 1.57 | 0.37 | 1.16 |
| 39 | 4.95 | Cl 77% | 0.36 | 0.95 | 0.00 | 0.44 |
| 40 | 4.96 | Cr 55% | 0.52 | 0.47 | −0.03 | 0.32 |
| 41 | 5.15 | Cl 92% | 1.10 | 0.09 | 0.36 | 0.52 |
| 42 | 5.19 | Cl 91% | 0.02 | 1.15 | 0.53 | 0.57 |
| 43 | 5.60 | Cl 87% | 0.76 | 0.14 | 0.41 | 0.44 |
| 44 | 6.17 | Cl 57% | −0.38 | −0.31 | 0.10 | −0.20 |
| 45 | 6.20 | Cl 58% | −0.20 | −0.38 | 0.15 | −0.14 |
| 46 | 6.29 | Cl 64% | −0.05 | −0.08 | 0.16 | 0.01 |
| 47 | 7.49 | Cl 99% | 0.82 | 0.40 | 0.11 | 0.44 |
| 48 | 7.51 | Cl 99% | 0.36 | 0.79 | 0.22 | 0.46 |
| 49 | 7.53 | Cl 99% | 0.88 | 0.59 | 0.19 | 0.55 |
| 50 | 7.70 | Cl 99% | 0.49 | 1.16 | 0.15 | 0.60 |
| 51 | 7.89 | Cl 99% | 0.61 | 1.52 | 0.17 | 0.76 |
| 52 | 7.94 | Cl 100% | 1.54 | 0.55 | 0.12 | 0.74 |
| 53 | 7.99 | Cl 98% | 0.35 | 1.14 | 0.21 | 0.57 |
| 54 | 8.09 | Cl 99% | 1.12 | 0.19 | 0.25 | 0.52 |
| 55 | 8.92 | Cl 100% | 0.28 | 0.46 | 0.21 | 0.32 |
| 56 | 8.97 | Cl 100% | 0.38 | 0.34 | 0.21 | 0.31 |
| 57 | 9.19 | Cl 56% | 0.87 | 0.69 | 0.14 | 0.57 |
| 58 | 9.19 | Cl 99% | 0.87 | 0.69 | 0.14 | 0.57 |
| 59 | 9.25 | Cl 100% | 0.72 | 0.65 | 0.09 | 0.49 |
| 60 | 9.26 | Cr 53% | 0.91 | 0.99 | 0.15 | 0.68 |
| 61 | 9.78 | Cr 58% | 0.43 | 1.16 | 0.18 | 0.59 |
| 62 | 9.82 | Cr 58% | 1.12 | 0.44 | 0.15 | 0.57 |
| 63 | 9.92 | Cl 52% | 1.25 | 0.38 | 0.10 | 0.58 |
| 64 | 10.46 | Cr 54% | 0.40 | 0.73 | 0.10 | 0.41 |
| 65 | 10.60 | Cr 56% | 0.82 | 0.33 | 0.16 | 0.43 |
| 66 | 10.63 | Cr 56% | 0.33 | 0.79 | 0.20 | 0.44 |
| 67 | 10.99 | Cr 60% | 0.94 | 0.24 | 0.07 | 0.42 |
| 68 | 11.06 | Cl 100% | 0.05 | 0.00 | 0.19 | 0.08 |
| 69 | 11.09 | Cl 100% | 0.05 | 0.03 | 0.19 | 0.09 |
| 70 | 11.26 | Cr 63% | 0.27 | 0.76 | 0.15 | 0.40 |
| 71 | 11.41 | Cr 61% | 0.35 | 0.68 | 0.12 | 0.38 |
| 72 | 11.85 | Cl 74% | 0.05 | −0.15 | 0.25 | 0.05 |
| 73 | 11.89 | Cl 49% | 0.48 | 0.50 | −0.08 | 0.30 |
| 74 | 12.04 | Cl 73% | 0.01 | 0.05 | 0.27 | 0.11 |
| 75 | 12.05 | Cl 72% | 0.01 | 0.05 | 0.27 | 0.11 |
| 76 | 12.07 | Cl 73% | 0.04 | 0.07 | 0.00 | 0.04 |
| 77 | 12.26 | Cl 72% | 0.08 | −0.12 | 0.23 | 0.06 |
| 78 | 12.43 | Cl 60% | 0.30 | 0.32 | 0.02 | 0.21 |

Over the whole mesh, with the branches numbered by frequency at each wave vector:

| Branch | Range (THz) | Mean γ | Its standard deviation | Heat capacity at 300 K (k) | Mostly |
| --- | --- | --- | --- | --- | --- |
| 1 | 0.15 to 0.62 | 4.74 | 0.92 | 1.000 | Cl 57% |
| 2 | 0.18 to 0.62 | 5.00 | 0.92 | 0.999 | Cl 58% |
| 3 | 0.28 to 0.79 | 5.42 | 0.73 | 0.999 | Cl 60% |
| 4 | 0.48 to 0.81 | 5.60 | 0.74 | 0.999 | Cl 62% |
| 5 | 0.58 to 0.92 | 4.51 | 0.70 | 0.999 | Cl 75% |
| 6 | 0.62 to 0.97 | 4.36 | 0.61 | 0.998 | Cl 80% |
| 7 | 0.75 to 1.25 | 3.89 | 0.61 | 0.998 | Cl 76% |
| 8 | 0.87 to 1.32 | 3.37 | 0.81 | 0.997 | Cl 80% |
| 9 | 0.94 to 1.59 | 3.02 | 0.65 | 0.996 | Cl 76% |
| 10 | 1.17 to 1.64 | 3.08 | 0.44 | 0.996 | Cl 81% |
| 11 | 1.26 to 1.73 | 2.68 | 0.70 | 0.995 | Cl 78% |
| 12 | 1.41 to 1.82 | 2.51 | 0.66 | 0.994 | Cl 78% |
| 13 | 1.55 to 2.02 | 2.18 | 0.49 | 0.994 | Cl 77% |
| 14 | 1.60 to 2.05 | 2.06 | 0.45 | 0.993 | Cl 80% |
| 15 | 1.74 to 2.22 | 2.00 | 0.49 | 0.992 | Cl 81% |
| 16 | 1.81 to 2.39 | 1.55 | 0.56 | 0.990 | Cl 78% |
| 17 | 2.09 to 2.87 | 1.35 | 0.62 | 0.987 | Cl 77% |
| 18 | 2.42 to 3.00 | 0.78 | 0.24 | 0.984 | Cl 79% |
| 19 | 2.89 to 3.03 | 0.49 | 0.09 | 0.982 | Cl 98% |
| 20 | 2.89 to 3.17 | 0.56 | 0.15 | 0.981 | Cl 94% |
| 21 | 2.98 to 3.33 | 0.73 | 0.09 | 0.979 | Cl 87% |
| 22 | 3.16 to 3.46 | 0.77 | 0.13 | 0.977 | Cl 91% |
| 23 | 3.29 to 3.54 | 0.77 | 0.12 | 0.976 | Cl 93% |
| 24 | 3.34 to 3.55 | 0.84 | 0.13 | 0.975 | Cl 94% |
| 25 | 3.40 to 3.73 | 0.79 | 0.21 | 0.974 | Cl 90% |
| 26 | 3.49 to 3.74 | 0.67 | 0.26 | 0.973 | Cl 87% |
| 27 | 3.56 to 3.89 | 0.36 | 0.17 | 0.972 | Cl 78% |
| 28 | 3.65 to 3.89 | 0.30 | 0.11 | 0.971 | Cl 77% |
| 29 | 3.74 to 3.93 | 0.64 | 0.34 | 0.969 | Cl 84% |
| 30 | 3.77 to 3.94 | 0.48 | 0.23 | 0.969 | Cl 81% |
| 31 | 3.83 to 3.98 | 0.40 | 0.12 | 0.968 | Cl 81% |
| 32 | 3.86 to 4.02 | 0.48 | 0.08 | 0.968 | Cl 83% |
| 33 | 3.92 to 4.16 | 0.53 | 0.11 | 0.967 | Cl 83% |
| 34 | 3.93 to 4.22 | 0.62 | 0.16 | 0.965 | Cl 83% |
| 35 | 4.13 to 4.31 | 0.69 | 0.09 | 0.963 | Cl 81% |
| 36 | 4.18 to 4.41 | 0.68 | 0.10 | 0.962 | Cl 83% |
| 37 | 4.27 to 4.69 | 0.71 | 0.14 | 0.960 | Cl 88% |
| 38 | 4.33 to 4.87 | 0.76 | 0.18 | 0.957 | Cl 89% |
| 39 | 4.45 to 5.29 | 0.69 | 0.29 | 0.953 | Cl 82% |
| 40 | 4.58 to 5.38 | 0.47 | 0.18 | 0.946 | Cl 77% |
| 41 | 5.00 to 5.48 | 0.55 | 0.10 | 0.941 | Cl 82% |
| 42 | 5.03 to 5.61 | 0.46 | 0.10 | 0.940 | Cl 76% |
| 43 | 5.58 to 5.90 | 0.20 | 0.14 | 0.934 | Cl 77% |
| 44 | 5.60 to 6.16 | 0.05 | 0.18 | 0.931 | Cl 69% |
| 45 | 5.85 to 6.28 | 0.00 | 0.09 | 0.925 | Cl 65% |
| 46 | 5.99 to 6.29 | −0.02 | 0.04 | 0.923 | Cl 64% |
| 47 | 7.44 to 7.54 | 0.51 | 0.03 | 0.889 | Cl 100% |
| 48 | 7.49 to 7.55 | 0.52 | 0.03 | 0.888 | Cl 99% |
| 49 | 7.53 to 7.79 | 0.54 | 0.04 | 0.884 | Cl 99% |
| 50 | 7.66 to 7.86 | 0.61 | 0.01 | 0.881 | Cl 99% |
| 51 | 7.84 to 8.00 | 0.60 | 0.06 | 0.877 | Cl 99% |
| 52 | 7.87 to 8.02 | 0.59 | 0.04 | 0.876 | Cl 99% |
| 53 | 7.96 to 8.15 | 0.58 | 0.06 | 0.873 | Cl 99% |
| 54 | 8.08 to 8.27 | 0.54 | 0.04 | 0.869 | Cl 99% |
| 55 | 8.92 to 8.98 | 0.34 | 0.01 | 0.845 | Cl 100% |
| 56 | 8.95 to 9.02 | 0.35 | 0.01 | 0.845 | Cl 100% |
| 57 | 9.05 to 9.22 | 0.46 | 0.03 | 0.839 | Cl 98% |
| 58 | 9.11 to 9.24 | 0.53 | 0.06 | 0.838 | Cl 87% |
| 59 | 9.24 to 9.27 | 0.64 | 0.07 | 0.836 | Cl 60% |
| 60 | 9.25 to 9.30 | 0.69 | 0.02 | 0.835 | Cl 54% |
| 61 | 9.77 to 9.90 | 0.57 | 0.01 | 0.817 | Cr 53% |
| 62 | 9.83 to 9.99 | 0.55 | 0.02 | 0.815 | Cr 51% |
| 63 | 9.92 to 10.46 | 0.46 | 0.04 | 0.802 | Cr 54% |
| 64 | 10.30 to 10.52 | 0.45 | 0.02 | 0.797 | Cr 54% |
| 65 | 10.61 to 11.08 | 0.40 | 0.06 | 0.782 | Cr 56% |
| 66 | 10.64 to 11.08 | 0.30 | 0.15 | 0.779 | Cl 62% |
| 67 | 10.96 to 11.11 | 0.19 | 0.14 | 0.775 | Cl 80% |
| 68 | 11.06 to 11.21 | 0.20 | 0.14 | 0.774 | Cl 78% |
| 69 | 11.08 to 11.28 | 0.29 | 0.13 | 0.771 | Cl 58% |
| 70 | 11.13 to 11.35 | 0.40 | 0.01 | 0.768 | Cr 60% |
| 71 | 11.33 to 11.55 | 0.39 | 0.01 | 0.764 | Cr 60% |
| 72 | 11.36 to 11.86 | 0.34 | 0.10 | 0.756 | Cr 49% |
| 73 | 11.87 to 12.04 | 0.09 | 0.05 | 0.744 | Cl 72% |
| 74 | 11.98 to 12.10 | 0.08 | 0.02 | 0.740 | Cl 73% |
| 75 | 12.05 to 12.19 | 0.06 | 0.02 | 0.738 | Cl 71% |
| 76 | 12.08 to 12.25 | 0.08 | 0.05 | 0.736 | Cl 70% |
| 77 | 12.21 to 12.32 | 0.12 | 0.06 | 0.733 | Cl 69% |
| 78 | 12.27 to 12.46 | 0.11 | 0.03 | 0.731 | Cl 70% |

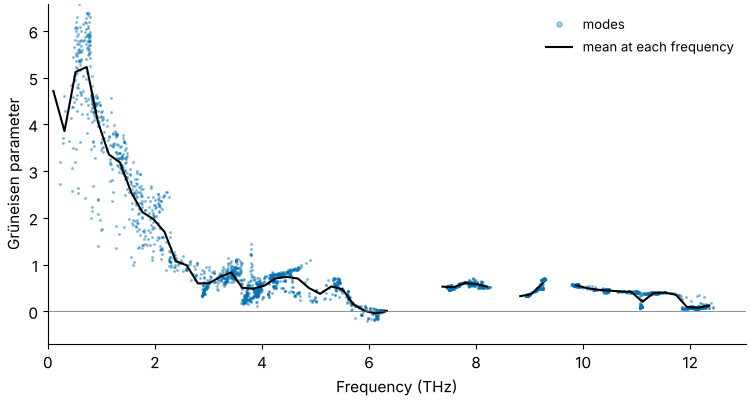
The volume Grüneisen parameters of 2,500 modes of S1 picked at random from the mesh, of which 2 lie outside the plot. A positive one softens as the crystal swells. Modes with a negative one hold 1.8% of the heat capacity at 300 K.

#### Expansion to first order

Warming at a fixed cell builds up a thermal pressure, positive in compression, whose slope with temperature is Σ c·γᵢ/V over the modes, where c is a mode's heat capacity. Letting the cell yield turns that into α = S·Σ c·γ/V. At 300 K, Cv = 2.7194 k per atom and V = 26.888 Å³ per atom, so Cv/V = 1.3963 MPa/K.

| Direction | γ, weighted by heat capacity | Thermal pressure's slope (MPa/K) | α (10⁻⁶/K) |
| --- | --- | --- | --- |
| xx | 1.309 | 1.827 | 33.66 |
| yy | 1.089 | 1.521 | 22.12 |
| zz | 1.104 | 1.542 | 71.13 |
| yz | 0.000 | 0.000 | 0.11 |
| xz | 0.005 | 0.007 | −1.51 |
| xy | 0.000 | 0.000 | 0.00 |

The first three add up to a volume coefficient of 126.9×10⁻⁶/K, and the shears are engineering strains. The tensor's principal values are 22.1, 33.6, 71.1×10⁻⁶/K. Zero-point motion alone swells the static cell by 0.79% in volume. The heat capacity at constant pressure adds T·V·α·C·α, which is 0.1197 k per atom at 300 K.

| T (K) | γ = αBV/Cv | α along a (10⁻⁶/K) | along b | along c | α volume | Volume over the static one (%) | Cp (J/(K mol of atoms)) |
| --- | --- | --- | --- | --- | --- | --- | --- |
| 30 | 3.310 | 20.65 | 7.15 | 44.87 | 73.73 | 0.910 | 4.574 |
| 40 | 2.776 | 22.58 | 9.38 | 51.65 | 84.75 | 0.990 | 6.281 |
| 50 | 2.409 | 24.00 | 11.17 | 55.95 | 92.32 | 1.079 | 7.898 |
| 75 | 1.886 | 26.58 | 14.39 | 61.77 | 104.00 | 1.325 | 11.404 |
| 100 | 1.612 | 28.47 | 16.60 | 64.64 | 111.00 | 1.595 | 14.285 |
| 125 | 1.449 | 29.91 | 18.19 | 66.33 | 115.72 | 1.879 | 16.612 |
| 150 | 1.347 | 30.98 | 19.34 | 67.43 | 119.04 | 2.172 | 18.442 |
| 200 | 1.233 | 32.37 | 20.80 | 68.73 | 123.18 | 2.779 | 20.975 |
| 250 | 1.176 | 33.17 | 21.62 | 69.43 | 125.51 | 3.401 | 22.555 |
| 300 | 1.144 | 33.66 | 22.12 | 69.84 | 126.91 | 4.032 | 23.605 |
| 350 | 1.124 | 33.97 | 22.43 | 70.11 | 127.81 | 4.669 | 24.353 |
| 400 | 1.110 | 34.19 | 22.65 | 70.29 | 128.41 | 5.310 | 24.921 |

Under 30 K the mesh is too coarse for the few modes that count. By 450 K the strain from warming has passed 1.7% in the mean or 3% in one direction, and a theory of first order gives no value.

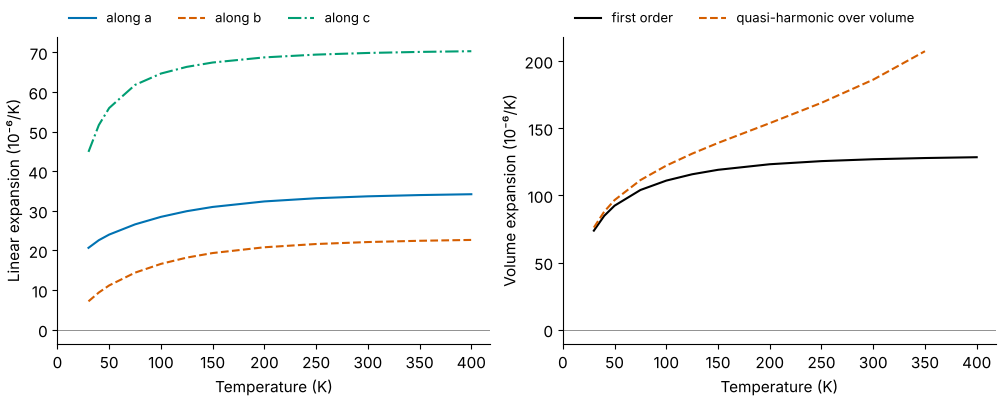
The coefficients of thermal expansion of S1, along the conventional cell's axes to first order (left) and of its volume (right). The first-order curves end before the strain from warming passes 1.7% in the mean or 3% in one direction. The quasi-harmonic curve ends where its least free energy leaves the volumes in the fit, or at 1,000 K.

#### The quasi-harmonic approximation over volume

At each of these volumes the cell's shape and the atoms were relaxed in the static potential, and the phonons were calculated again. Energies are in meV per atom, the static one being measured from the static minimum.

| Change (%) | Volume (Å³/atom) | Static energy | Static pressure (GPa) | Lowest mode (THz) | Mean (THz) | Phonons' free energy at 0 K | 300 K | 600 K | 900 K | In the fit |
| --- | --- | --- | --- | --- | --- | --- | --- | --- | --- | --- |
| −3.5 | 25.947 | 1.46 | 0.525 | 0.17 | 6.051 | 37.54 | −19.33 | −152.31 | −324.53 | yes |
| −2.0 | 26.351 | 0.45 | 0.279 | 0.16 | 6.006 | 37.26 | −20.55 | −154.68 | −328.08 | yes |
| −1.0 | 26.619 | 0.11 | 0.133 | 0.16 | 5.977 | 37.08 | −21.37 | −156.28 | −330.46 | yes |
| 0.0 | 26.888 | 0.00 | 0.000 | 0.15 | 5.949 | 36.91 | −22.20 | −157.89 | −332.87 | yes |
| 1.0 | 27.157 | 0.10 | −0.119 | 0.14 | 5.923 | 36.74 | −23.06 | −159.59 | −335.40 | yes |
| 2.0 | 27.426 | 0.39 | −0.225 | 0.13 | 5.898 | 36.59 | −23.91 | −161.24 | −337.88 | yes |
| 3.5 | 27.829 | 1.14 | −0.361 | 0.12 | 5.866 | 36.39 | −25.07 | −163.53 | −341.30 | yes |
| 5.0 | 28.233 | 2.19 | −0.472 | 0.10 | 5.837 | 36.21 | −26.19 | −165.72 | −344.57 | yes |
| 7.0 | 28.771 | 3.97 | −0.582 | 0.07 | 5.803 | 36.00 | −27.71 | −168.73 | −349.05 | yes |
| 9.5 | 29.443 | 6.61 | −0.666 | 0.05i | 5.771 | 35.80 | −29.76 | −172.77 | −355.11 | no |

Modes that are imaginary or under 0.1 THz are left out of the sums, and take their entropy with them. So the fit uses the longest run of volumes round the static one in which a real lowest mode keeps a third of its frequency, the share that is left out changes by under 0.05%, the cell relaxed, and the results lie on smooth curves.

The static energy is fitted by a third-order Birch–Murnaghan curve, which gives the calculated pressures within 0.01 GPa, and the phonons' free energy by a parabola, which misses it at 300 K by at most 0.050 meV per atom. Their sum F is least at the equilibrium volume. There B = V·∂²F/∂V², α = (∂s/∂V)/B with s the entropy, and Cp = Cv + T·V·B·α².

| T (K) | Volume (Å³/atom) | B (GPa) | α volume (10⁻⁶/K) | The same to first order | Cp (J/(K mol of atoms)) |
| --- | --- | --- | --- | --- | --- |
| 0 | 27.0956 | 12.1 | 0.0 | 0.0 | 0.000 |
| 50 | 27.1761 | 11.7 | 96.5 | 92.3 | 7.966 |
| 75 | 27.2467 | 11.3 | 111.4 | 104.0 | 11.477 |
| 100 | 27.3272 | 11.0 | 122.2 | 111.0 | 14.371 |
| 125 | 27.4133 | 10.6 | 131.1 | 115.7 | 16.716 |
| 150 | 27.5064 | 10.2 | 139.0 | 119.0 | 18.568 |
| 200 | 27.7083 | 9.5 | 153.8 | 123.2 | 21.164 |
| 250 | 27.9327 | 8.7 | 168.9 | 125.5 | 22.846 |
| 300 | 28.1812 | 7.9 | 186.2 | 126.9 | 24.051 |
| 350 | 28.4593 | 7.0 | 207.4 | 127.8 | 25.032 |

By 400 K the least free energy has left the volumes in the fit, and no value is given.

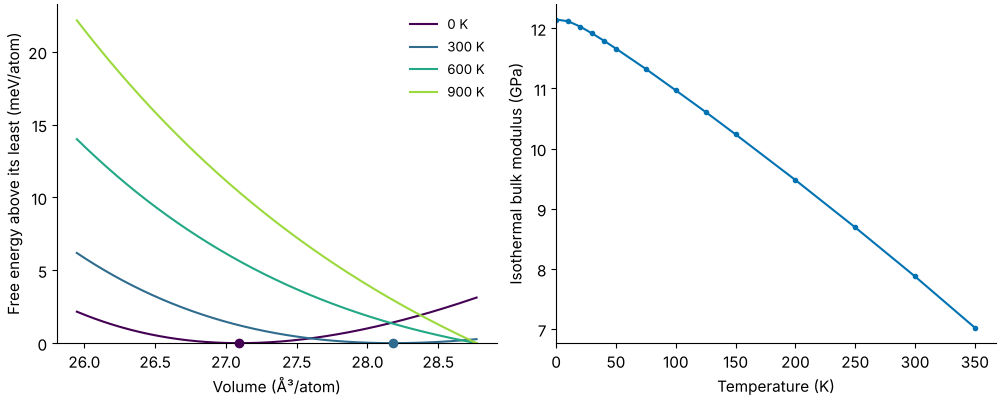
The fitted quasi-harmonic free energy of S1 against volume, each curve measured from its own lowest value, with a dot on each minimum that lies inside the range (left). The bulk modulus is the curvature at the minimum (right).

#### Error bars

The first-order calculation was repeated with a supercell of 676 atoms, a mesh of 10×6×4 and strains of ±1.0%. Its lowest mode is 0.19 THz. At 300 K the two runs give the following.

| Run | α along a (10⁻⁶/K) | along b | along c | α volume | γ = αBV/Cv | Static B (GPa) | Cp (J/(K mol of atoms)) | Entropy (J/(K mol of atoms)) |
| --- | --- | --- | --- | --- | --- | --- | --- | --- |
| Main | 33.66 | 22.12 | 69.84 | 126.91 | 1.14 | 12.58 | 23.61 | 34.61 |
| Repeated | 33.89 | 21.20 | 69.02 | 125.72 | 1.13 | 12.58 | 23.59 | 34.62 |

The fit over volume was repeated without an outer volume.

| Fit | B (GPa) | α volume (10⁻⁶/K) |
| --- | --- | --- |
| All volumes | 7.88 | 186.17 |
| Without the smallest | 8.12 | 178.91 |
| Without the largest | 7.95 | 186.10 |

| Value | Source | Arithmetic | Change |
| --- | --- | --- | --- |
| Volume expansion, first order (10⁻⁶/K) | supercell, mesh and strain | 125.72 − 126.91 | −1.19 |
| Volume expansion, first order (10⁻⁶/K) | the two theories | 186.17 − 126.91 | 59.26 |
| Volume expansion, quasi-harmonic over volume (10⁻⁶/K) | the two theories | 126.91 − 186.17 | −59.26 |
| Volume expansion, quasi-harmonic over volume (10⁻⁶/K) | the fit's range | 178.91 − 186.17 | −7.26 |
| Grüneisen parameter, αBV/Cv | supercell, mesh and strain | 1.13 − 1.14 | −0.01 |
| Grüneisen parameter, αBV/Cv | the two theories | 59.26 × 0.0090, which is BV/Cv in 10⁶ K | 0.53 |
| Cp (J/(K mol of atoms)) | supercell, mesh and strain | 23.59 − 23.61 | −0.02 |
| Cp (J/(K mol of atoms)) | the expansion's bar | 2 × 59.27/126.91 × 0.99, which is Cp − Cv | 0.92 |
| Vibrational entropy (J/(K mol of atoms)) | supercell, mesh and strain | 34.62 − 34.61 | 0.01 |
| Static bulk modulus (GPa) | supercell, mesh and strain | 12.58 − 12.58 | 0.00 |
| Bulk modulus, quasi-harmonic over volume (GPa) | the fit's range | 8.12 − 7.88 | 0.24 |

A value's bar is the root of the sum of the squares of its changes, and at least one in the last place that is printed.

### The polymorph's values

| At 300 K | Value | Error bar | The bar covers |
| --- | --- | --- | --- |
| Volume expansion, first order (10⁻⁶/K) | 126.9 | ±59.3 | supercell, mesh and strain; the two theories |
| Volume expansion, quasi-harmonic over volume (10⁻⁶/K) | 186.2 | ±59.7 | the two theories; the fit's range |
| Grüneisen parameter, αBV/Cv | 1.14 | ±0.53 | supercell, mesh and strain; the two theories |
| Cp (J/(K mol of atoms)) | 23.61 | ±0.92 | supercell, mesh and strain; the expansion's bar |
| Vibrational entropy (J/(K mol of atoms)) | 34.61 | ±0.01 | supercell, mesh and strain |
| Static bulk modulus (GPa) | 12.6 | ±0.1 | supercell, mesh and strain |
| Bulk modulus, quasi-harmonic over volume (GPa) | 7.9 | ±0.2 | the fit's range |
| Cp (J/(g K)) | 0.532 | ±0.021 | supercell, mesh and strain; the expansion's bar |
| Debye temperature of the hot limit, from the mean square frequency (K) | 436 | not calculated | nothing |

The linear expansion of S1 at 300 K, to first order and in 10⁻⁶/K, is:

| Run | Along a | Along b | Along c | Least principal value | Middle | Greatest |
| --- | --- | --- | --- | --- | --- | --- |
| Main | 33.7 | 22.1 | 69.8 | 22.1 | 33.6 | 71.1 |
| Repeated with other settings | 33.9 | 21.2 | 69.0 | 21.2 | 33.8 | 70.7 |

As a test, six supercells were drawn from the harmonic phonons' own distribution of displacements, with zero-point motion. This is the rms force that the harmonic constants miss in them, as a share of the whole, at the first of 100, 300 and 600 K where it passes 40%. The test's supercell is smaller than the phonons', and has harmonic constants of its own. A large share need not shift an element's mean frequency much.

| T (K) | All atoms of S1 | Cl | Cr | Sn |
| --- | --- | --- | --- | --- |
| 300 | 46% | 53% | 22% | 45% |

No bar covers anharmonicity beyond the quasi-harmonic level or the functional's error. The potential has no spins, so magnetic order, its heat capacity and its coupling to the lattice are left out. In S1 46% of the rms force at 300 K isn't harmonic, so its values at that temperature and above are rough. No separate long-range electric term is added to the phonons, so the splitting of longitudinal from transverse optical modes is missing at Γ and rough near it. Values above room temperature assume that the phase survives.

## Thermal conductivity of the lattice of polymorph S1

The phonons here are calculated in the learned interatomic potential that was used for the structure search.

Phonons carry heat in two ways. Each mode travels as a particle until it is scattered, which gives κ = Σ c·v·v·τ/V from its heat capacity c, group velocity v and lifetime τ. Where branches lie closer together than their widths, heat also passes between them like a wave. That second part, the coherence, comes from the terms of the Green–Kubo formula that join two different branches at one wave vector, each weighted by a Lorentzian of their difference in frequency with the sum of their widths. It is negligible in simple crystals, but its share grows with temperature, and it can dominate in large or soft cells. Both need the modes' widths, and so the cubic part of the energy.

### Polymorph S1

The structure (26 atoms in the primitive cell) is at rest in the potential, and its harmonic constants come from a supercell of 1612 atoms.

#### How anharmonic it is

Six supercells were drawn at each temperature from the harmonic phonons' own distribution of displacements, with zero-point motion and without modes under 0.3 THz. The measure is the rms of the force that the harmonic constants miss, over the rms of the whole force. The test's supercell is smaller than the phonons', and has harmonic constants of its own. Perturbation theory is taken here to be rough where that passes 0.4.

| T (K) | All atoms | Cl | Cr | Sn |
| --- | --- | --- | --- | --- |
| 100 | 0.230 | 0.261 | 0.153 | 0.223 |
| 300 | 0.464 | 0.530 | 0.217 | 0.447 |
| 600 | 0.542 | 0.605 | 0.269 | 0.526 |

#### Third-order force constants

Each atom of the primitive cell was moved by ±0.03 Å along each axis, together with each atom within 6.36 Å of it, in a supercell of 104 atoms. That took 39,240 supercells. From the force F on a third atom, Φ = −[F(+,+) − F(+,−) − F(−,+) + F(−,−)]/(4h²), where h is the step. The constants were kept for the 23,762 ordered sets of three atoms, the first in the primitive cell, that all lie within that range of one another. They should not depend on the order of the three, and averaging over the orders changed them by 0.38%. They should also sum to zero over any one atom, since moving the whole crystal costs nothing. The cut-off breaks that rule slightly, and restoring it changed them by 0.36%.

#### Widths

A mode decays into two others, or merges with one, at a rate given by the golden rule, and its width is that rate over 2π. The sum runs over a mesh of 225 wave vectors, of which 69 are distinct, with tetrahedra for the conservation of energy. Natural isotopes add a width that doesn't depend on temperature. Widths here are full widths in THz, and a lifetime is τ = 1/(2π × width). These are the optical modes at Γ. The rule fails for a mode that is wider than its frequency, and overstates the isotopes' width in a flat branch. No separate long-range electric term is added to the phonons, so the splitting of longitudinal from transverse optical modes is missing at Γ and rough near it.

| Mode | THz | Width at 100 K | 300 K | 600 K | From isotopes | Lifetime at 300 K (ps) |
| --- | --- | --- | --- | --- | --- | --- |
| 4 | 0.44 | 0.0105 | 0.0323 | 0.0648 | 0.0000 | 4.92 |
| 5 | 0.54 | 0.0143 | 0.0438 | 0.0878 | 0.0001 | 3.63 |
| 6 | 0.63 | 0.0766 | 0.2350 | 0.4711 | 0.0001 | 0.677 |
| 7 | 0.75 | 0.0566 | 0.1724 | 0.3452 | 0.0006 | 0.920 |
| 8 | 0.88 | 0.0580 | 0.1758 | 0.3520 | 0.0004 | 0.903 |
| 9 | 0.94 | 0.0353 | 0.1080 | 0.2165 | 0.0004 | 1.47 |
| 10 | 1.27 | 0.0813 | 0.2468 | 0.4942 | 0.0007 | 0.643 |
| 11 | 1.44 | 0.0558 | 0.1684 | 0.3371 | 0.0014 | 0.937 |
| 12 | 1.51 | 0.0461 | 0.1402 | 0.2810 | 0.0002 | 1.13 |
| 13 | 1.63 | 0.1881 | 0.5714 | 1.1442 | 0.0007 | 0.278 |
| 14 | 1.71 | 0.0241 | 0.0747 | 0.1500 | 0.0003 | 2.12 |
| 15 | 1.77 | 0.0670 | 0.2110 | 0.4240 | 0.0010 | 0.751 |
| 16 | 2.23 | 0.2978 | 0.8957 | 1.7922 | 0.0009 | 0.178 |
| 17 | 2.24 | 0.0130 | 0.0418 | 0.0845 | 0.0001 | 3.79 |
| 18 | 2.42 | 0.1007 | 0.3038 | 0.6084 | 0.0002 | 0.524 |
| 19 | 2.93 | 0.0431 | 0.1282 | 0.2561 | 0.0051 | 1.19 |
| 20 | 3.01 | 0.0482 | 0.1445 | 0.2890 | 0.0146 | 1.00 |
| 21 | 3.17 | 0.0295 | 0.0894 | 0.1790 | 0.0046 | 1.69 |
| 22 | 3.40 | 0.0858 | 0.2688 | 0.5409 | 0.0059 | 0.579 |
| 23 | 3.47 | 0.0131 | 0.0485 | 0.0999 | 0.0113 | 2.66 |
| 24 | 3.55 | 0.0161 | 0.0522 | 0.1059 | 0.0064 | 2.71 |
| 25 | 3.60 | 0.0196 | 0.0576 | 0.1150 | 0.0025 | 2.65 |
| 26 | 3.63 | 0.0219 | 0.0658 | 0.1319 | 0.0024 | 2.33 |
| 27 | 3.64 | 0.0448 | 0.1326 | 0.2650 | 0.0036 | 1.17 |
| 28 | 3.69 | 0.0404 | 0.1175 | 0.2343 | 0.0074 | 1.27 |
| 29 | 3.80 | 0.0080 | 0.0291 | 0.0596 | 0.0076 | 4.33 |
| 30 | 3.90 | 0.0483 | 0.1395 | 0.2780 | 0.0248 | 0.969 |
| 31 | 3.93 | 0.1568 | 0.4484 | 0.8926 | 0.0433 | 0.324 |
| 32 | 3.97 | 0.1351 | 0.3913 | 0.7801 | 0.0101 | 0.396 |
| 33 | 4.09 | 0.0127 | 0.0420 | 0.0852 | 0.0020 | 3.62 |
| 34 | 4.21 | 0.0142 | 0.0480 | 0.0975 | 0.0124 | 2.64 |
| 35 | 4.22 | 0.0110 | 0.0385 | 0.0785 | 0.0103 | 3.27 |
| 36 | 4.24 | 0.0165 | 0.0514 | 0.1036 | 0.0044 | 2.85 |
| 37 | 4.57 | 0.0145 | 0.0474 | 0.0961 | 0.0022 | 3.21 |
| 38 | 4.92 | 0.0240 | 0.0788 | 0.1595 | 0.0010 | 1.99 |
| 39 | 4.95 | 0.0097 | 0.0372 | 0.0767 | 0.0006 | 4.22 |
| 40 | 4.96 | 0.0063 | 0.0205 | 0.0415 | 0.0002 | 7.68 |
| 41 | 5.15 | 0.0151 | 0.0501 | 0.1015 | 0.0014 | 3.09 |
| 42 | 5.19 | 0.0171 | 0.0548 | 0.1110 | 0.0022 | 2.79 |
| 43 | 5.60 | 0.0160 | 0.0521 | 0.1056 | 0.0160 | 2.34 |
| 44 | 6.17 | 0.0115 | 0.0344 | 0.0689 | 0.0061 | 3.93 |
| 45 | 6.20 | 0.0156 | 0.0469 | 0.0942 | 0.0033 | 3.17 |
| 46 | 6.29 | 0.0136 | 0.0408 | 0.0819 | 0.0000 | 3.90 |
| 47 | 7.49 | 0.0222 | 0.0671 | 0.1349 | 0.4928 | 0.284 |
| 48 | 7.51 | 0.0220 | 0.0658 | 0.1322 | 0.0507 | 1.37 |
| 49 | 7.53 | 0.0286 | 0.0858 | 0.1723 | 0.1254 | 0.754 |
| 50 | 7.70 | 0.0243 | 0.0721 | 0.1447 | 0.0398 | 1.42 |
| 51 | 7.89 | 0.0164 | 0.0527 | 0.1068 | 0.0439 | 1.65 |
| 52 | 7.94 | 0.0136 | 0.0419 | 0.0844 | 0.0449 | 1.83 |
| 53 | 7.99 | 0.0612 | 0.1634 | 0.3237 | 0.0182 | 0.876 |
| 54 | 8.09 | 0.0193 | 0.0526 | 0.1043 | 0.0403 | 1.71 |
| 55 | 8.92 | 0.0181 | 0.0478 | 0.0943 | 0.0007 | 3.29 |
| 56 | 8.97 | 0.0267 | 0.0684 | 0.1345 | 0.1063 | 0.911 |
| 57 | 9.19 | 0.0216 | 0.0665 | 0.1339 | 0.0381 | 1.52 |
| 58 | 9.19 | 0.0243 | 0.0640 | 0.1263 | 0.0633 | 1.25 |
| 59 | 9.25 | 0.0350 | 0.0873 | 0.1711 | 0.1177 | 0.776 |
| 60 | 9.26 | 0.0210 | 0.0614 | 0.1229 | 0.1141 | 0.907 |
| 61 | 9.78 | 0.0242 | 0.0661 | 0.1310 | 0.0149 | 1.96 |
| 62 | 9.82 | 0.0250 | 0.0684 | 0.1356 | 0.0400 | 1.47 |
| 63 | 9.92 | 0.0282 | 0.0734 | 0.1446 | 0.0142 | 1.82 |
| 64 | 10.46 | 0.0185 | 0.0487 | 0.0960 | 0.0271 | 2.10 |
| 65 | 10.60 | 0.0262 | 0.0665 | 0.1304 | 0.0000 | 2.39 |
| 66 | 10.63 | 0.0266 | 0.0668 | 0.1307 | 0.0009 | 2.35 |
| 67 | 10.99 | 0.0191 | 0.0470 | 0.0917 | 0.0160 | 2.52 |
| 68 | 11.06 | 0.0035 | 0.0116 | 0.0234 | 0.1976 | 0.761 |
| 69 | 11.09 | 0.0031 | 0.0100 | 0.0203 | 0.2558 | 0.599 |
| 70 | 11.26 | 0.0307 | 0.0750 | 0.1463 | 0.0484 | 1.29 |
| 71 | 11.41 | 0.0282 | 0.0663 | 0.1286 | 0.0349 | 1.57 |
| 72 | 11.85 | 0.0066 | 0.0188 | 0.0373 | 0.0466 | 2.43 |
| 73 | 11.89 | 0.0168 | 0.0425 | 0.0831 | 0.0061 | 3.28 |
| 74 | 12.04 | 0.0053 | 0.0139 | 0.0273 | 0.1373 | 1.05 |
| 75 | 12.05 | 0.0049 | 0.0132 | 0.0261 | 0.1589 | 0.925 |
| 76 | 12.07 | 0.0015 | 0.0038 | 0.0074 | 0.0912 | 1.68 |
| 77 | 12.26 | 0.0023 | 0.0060 | 0.0117 | 0.1393 | 1.10 |
| 78 | 12.43 | 0.0102 | 0.0253 | 0.0493 | 0.0037 | 5.49 |

Over the whole mesh at 300 K, with the branches numbered by frequency and the means weighted by heat capacity:

| Branch | Mean THz | Heat capacity (kJ/(m³ K)) | Mean speed (km/s) | Mean width (THz) | Particle conductivity (mW/(m K)) |
| --- | --- | --- | --- | --- | --- |
| 1 | 0.46 | 19.5 | 0.439 | 0.0892 | 5.4 |
| 2 | 0.52 | 19.6 | 0.386 | 0.0918 | 5.1 |
| 3 | 0.63 | 19.6 | 0.497 | 0.0973 | 6.7 |
| 4 | 0.71 | 19.7 | 0.385 | 0.1146 | 10.9 |
| 5 | 0.79 | 19.7 | 0.404 | 0.1235 | 7.3 |
| 6 | 0.85 | 19.7 | 0.394 | 0.1515 | 5.1 |
| 7 | 1.02 | 19.7 | 0.634 | 0.2073 | 5.4 |
| 8 | 1.15 | 19.7 | 0.640 | 0.2463 | 9.1 |
| 9 | 1.29 | 19.7 | 0.989 | 0.2440 | 25.4 |
| 10 | 1.40 | 19.7 | 0.691 | 0.2847 | 5.8 |
| 11 | 1.51 | 19.7 | 0.763 | 0.2122 | 8.5 |
| 12 | 1.62 | 19.6 | 0.558 | 0.2414 | 3.8 |
| 13 | 1.73 | 19.6 | 0.668 | 0.2714 | 4.0 |
| 14 | 1.86 | 19.6 | 0.919 | 0.2143 | 13.5 |
| 15 | 1.99 | 19.6 | 0.978 | 0.2398 | 13.3 |
| 16 | 2.16 | 19.6 | 1.414 | 0.2055 | 34.3 |
| 17 | 2.45 | 19.5 | 1.589 | 0.2455 | 84.8 |
| 18 | 2.76 | 19.4 | 1.790 | 0.0746 | 111.9 |
| 19 | 2.94 | 19.4 | 0.176 | 0.1370 | 0.3 |
| 20 | 2.98 | 19.4 | 0.372 | 0.1318 | 6.7 |
| 21 | 3.17 | 19.3 | 1.264 | 0.0929 | 64.7 |
| 22 | 3.30 | 19.3 | 0.850 | 0.1595 | 18.4 |
| 23 | 3.38 | 19.3 | 0.622 | 0.2116 | 6.1 |
| 24 | 3.44 | 19.3 | 0.560 | 0.1545 | 6.4 |
| 25 | 3.54 | 19.2 | 0.472 | 0.1034 | 5.6 |
| 26 | 3.60 | 19.2 | 0.517 | 0.0794 | 12.4 |
| 27 | 3.68 | 19.2 | 0.357 | 0.0764 | 6.0 |
| 28 | 3.74 | 19.2 | 0.295 | 0.0865 | 2.7 |
| 29 | 3.83 | 19.1 | 0.270 | 0.0903 | 1.3 |
| 30 | 3.86 | 19.1 | 0.250 | 0.1180 | 1.7 |
| 31 | 3.90 | 19.1 | 0.213 | 0.1925 | 0.9 |
| 32 | 3.93 | 19.1 | 0.315 | 0.2539 | 3.5 |
| 33 | 3.99 | 19.1 | 0.749 | 0.2057 | 45.1 |
| 34 | 4.10 | 19.1 | 0.684 | 0.0994 | 15.9 |
| 35 | 4.20 | 19.0 | 0.609 | 0.0511 | 17.5 |
| 36 | 4.28 | 19.0 | 0.724 | 0.0486 | 19.9 |
| 37 | 4.40 | 19.0 | 0.650 | 0.0589 | 15.7 |
| 38 | 4.53 | 18.9 | 1.095 | 0.0601 | 40.3 |
| 39 | 4.74 | 18.8 | 1.595 | 0.0495 | 80.3 |
| 40 | 5.13 | 18.7 | 1.559 | 0.0449 | 93.3 |
| 41 | 5.35 | 18.6 | 0.811 | 0.0517 | 22.5 |
| 42 | 5.43 | 18.6 | 0.794 | 0.0493 | 18.5 |
| 43 | 5.67 | 18.4 | 0.742 | 0.0585 | 16.8 |
| 44 | 5.82 | 18.4 | 0.868 | 0.0501 | 20.3 |
| 45 | 6.07 | 18.3 | 0.793 | 0.0445 | 20.2 |
| 46 | 6.17 | 18.2 | 0.542 | 0.0488 | 7.2 |
| 47 | 7.48 | 17.6 | 0.138 | 0.2479 | 0.2 |
| 48 | 7.52 | 17.5 | 0.087 | 0.2237 | 0.1 |
| 49 | 7.64 | 17.5 | 0.332 | 0.1123 | 1.2 |
| 50 | 7.77 | 17.4 | 0.353 | 0.1391 | 0.9 |
| 51 | 7.90 | 17.3 | 0.214 | 0.1258 | 0.4 |
| 52 | 7.93 | 17.3 | 0.233 | 0.1420 | 0.4 |
| 53 | 8.03 | 17.2 | 0.303 | 0.1055 | 1.0 |
| 54 | 8.16 | 17.2 | 0.360 | 0.1127 | 1.2 |
| 55 | 8.95 | 16.7 | 0.057 | 0.2491 | 0.0 |
| 56 | 8.97 | 16.7 | 0.093 | 0.2633 | 0.1 |
| 57 | 9.14 | 16.6 | 0.231 | 0.1116 | 0.6 |
| 58 | 9.19 | 16.5 | 0.179 | 0.1224 | 0.3 |
| 59 | 9.25 | 16.5 | 0.072 | 0.2078 | 0.0 |
| 60 | 9.27 | 16.5 | 0.077 | 0.1717 | 0.0 |
| 61 | 9.82 | 16.1 | 0.175 | 0.0939 | 0.4 |
| 62 | 9.90 | 16.1 | 0.271 | 0.1002 | 1.0 |
| 63 | 10.28 | 15.8 | 0.964 | 0.0680 | 20.0 |
| 64 | 10.44 | 15.7 | 0.353 | 0.0778 | 2.1 |
| 65 | 10.86 | 15.4 | 0.599 | 0.0804 | 4.4 |
| 66 | 10.96 | 15.4 | 0.653 | 0.2821 | 7.7 |
| 67 | 11.06 | 15.3 | 0.266 | 0.5679 | 2.5 |
| 68 | 11.10 | 15.3 | 0.222 | 0.4696 | 1.2 |
| 69 | 11.17 | 15.2 | 0.320 | 0.2873 | 2.1 |
| 70 | 11.28 | 15.2 | 0.430 | 0.0978 | 2.4 |
| 71 | 11.40 | 15.1 | 0.422 | 0.0998 | 3.2 |
| 72 | 11.60 | 14.9 | 0.746 | 0.0754 | 10.9 |
| 73 | 11.96 | 14.7 | 0.297 | 0.1218 | 1.2 |
| 74 | 12.05 | 14.6 | 0.232 | 0.1658 | 0.4 |
| 75 | 12.12 | 14.6 | 0.217 | 0.2603 | 0.5 |
| 76 | 12.18 | 14.5 | 0.280 | 0.1372 | 0.7 |
| 77 | 12.26 | 14.5 | 0.203 | 0.1594 | 0.3 |
| 78 | 12.32 | 14.4 | 0.228 | 0.1957 | 1.1 |

The heat capacity comes to 1.40 MJ/(m³ K), and the last column to 0.999 W/(m K). The mean mode moves at 0.56 km/s and has a width of 0.15 THz, against a mean spacing between branches of 12.46/78 = 0.16 THz. Weighted by the particle conductivity, the median speed is 2.11 km/s, the median lifetime 3.8 ps and the median mean free path 7.1 nm.

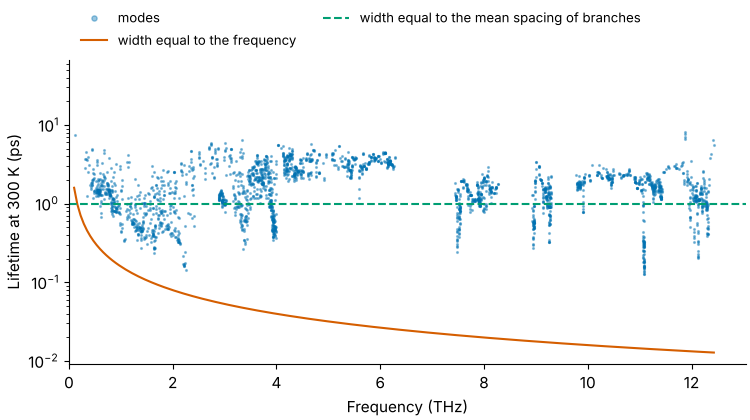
The lifetimes at 300 K of 2,500 modes of S1, picked at random from the mesh's distinct wave vectors. Modes below the dashed line overlap their neighbours, as do some above it where branches crowd. Below the solid line a mode would hardly oscillate, and none of those drawn lies there.

#### The conductivity

Conductivities are in W/(m K). x, y and z are the Cartesian axes in which the conventional cell's unit vectors are a = (−1.000, 0.000, 0.000), b = (0.000, −1.000, 0.001), c = (0.167, 0.001, 0.986).

| T (K) | xx | yy | zz | yz | xz | xy | Mean as particles | Mean between branches | Mean in total | Width ÷ frequency, capped at 100%, mean by heat capacity |
| --- | --- | --- | --- | --- | --- | --- | --- | --- | --- | --- |
| 50 | 4.181 | 3.415 | 0.429 | −0.003 | 0.006 | 0.000 | 2.582 | 0.093 | 2.675 | 1.7% |
| 100 | 3.823 | 3.178 | 0.248 | −0.003 | 0.004 | 0.000 | 2.263 | 0.154 | 2.416 | 2.4% |
| 150 | 3.047 | 2.573 | 0.195 | −0.003 | 0.003 | 0.000 | 1.756 | 0.183 | 1.938 | 3.0% |
| 200 | 2.506 | 2.143 | 0.171 | −0.002 | 0.003 | 0.000 | 1.409 | 0.198 | 1.606 | 3.6% |
| 300 | 1.861 | 1.621 | 0.149 | −0.002 | 0.002 | 0.000 | 0.999 | 0.211 | 1.210 | 5.0% |
| 400 | 1.501 | 1.325 | 0.141 | −0.001 | 0.002 | 0.000 | 0.771 | 0.218 | 0.989 | 6.5% |
| 500 | 1.274 | 1.137 | 0.139 | −0.001 | 0.002 | 0.000 | 0.627 | 0.223 | 0.850 | 7.9% |
| 600 | 1.120 | 1.009 | 0.139 | −0.001 | 0.001 | 0.000 | 0.528 | 0.228 | 0.756 | 9.4% |
| 750 | 0.965 | 0.879 | 0.143 | −0.001 | 0.001 | 0.000 | 0.427 | 0.236 | 0.662 | 11.7% |
| 900 | 0.862 | 0.793 | 0.149 | −0.001 | 0.001 | 0.000 | 0.358 | 0.243 | 0.601 | 13.9% |

At 300 K the principal values are 0.149, 1.62 and 1.86, and the terms between branches give 17% of the mean. From 300 to 600 K the mean goes as T to the power −0.68, where particles with a classical heat capacity would give −1. The value at 50 K hangs on few modes, and is the least sure.

With the heat capacity C, the mean conductivity gives the diffusivity κ/C, which sets how fast a change of temperature spreads, and the effusivity √(κC), which sets how much heat a surface takes up.

| T (K) | κ (W/(m K)) | C (MJ/(m³ K)) | Diffusivity (mm²/s) | Effusivity (W √s/(m² K)) |
| --- | --- | --- | --- | --- |
| 100 | 2.42 | 0.866 | 2.79 | 1450 |
| 300 | 1.21 | 1.40 | 0.867 | 1300 |
| 600 | 0.756 | 1.50 | 0.504 | 1070 |

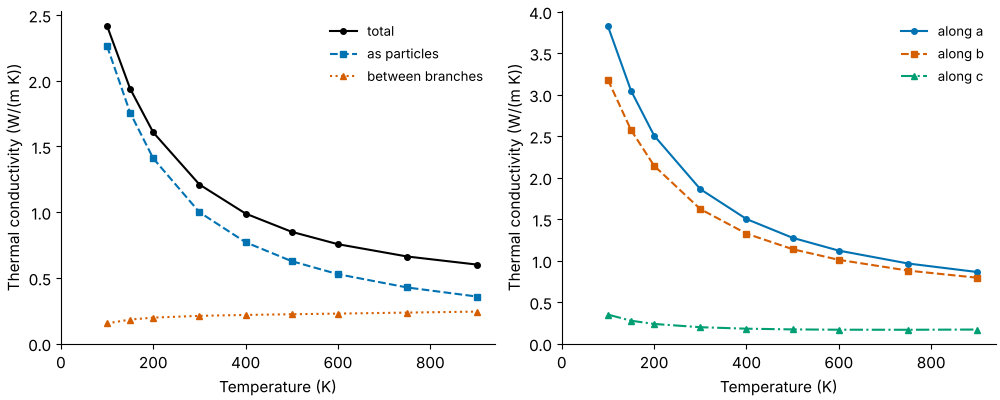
The lattice's thermal conductivity of S1, from the first run (on a mesh, with Lorentzian lines), as the mean over directions with its two parts (left), and in total along the conventional cell's axes (right).

#### Which phonons carry it

| Frequency (THz) | Particle conductivity at 300 K (mW/(m K)) |
| --- | --- |
| 0.00 to 0.62 | 20.0 |
| 0.62 to 1.25 | 57.2 |
| 1.25 to 1.87 | 35.6 |
| 1.87 to 2.49 | 61.3 |
| 2.49 to 3.12 | 207.5 |
| 3.12 to 3.74 | 100.4 |
| 3.74 to 4.36 | 112.6 |
| 4.36 to 4.98 | 166.7 |
| 4.98 to 5.61 | 103.7 |
| 5.61 to 6.23 | 64.7 |
| 6.23 to 6.85 | 0.8 |
| 6.85 to 7.48 | 0.0 |
| 7.48 to 8.10 | 3.8 |
| 8.10 to 8.72 | 1.5 |
| 8.72 to 9.35 | 1.1 |
| 9.35 to 9.97 | 1.0 |
| 9.97 to 10.59 | 22.4 |
| 10.59 to 11.22 | 18.4 |
| 11.22 to 11.84 | 15.9 |
| 11.84 to 12.46 | 4.3 |

| Mean free path up to (nm) | Share of the particle conductivity |
| --- | --- |
| 0.24 | 0.3% |
| 0.48 | 1.4% |
| 0.96 | 3.9% |
| 1.9 | 8.7% |
| 3.9 | 20.7% |
| 7.7 | 54.0% |
| 15 | 84.0% |

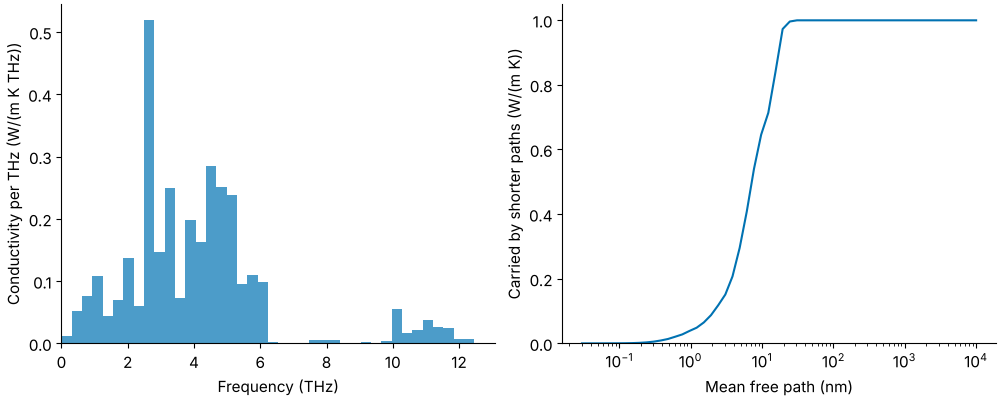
Which phonons of S1 carry the particle part of the conductivity at 300 K, by frequency (left) and accumulated over mean free path (right). Half of it comes from under 3.9 THz, and half from paths shorter than 7.1 nm.

Walls a distance L apart add a rate of about v/L to each mode. This is the mean conductivity with them, taking the terms between branches as unchanged, beside that of an isotopically pure crystal.

| T (K) | Large crystal | L = 10 nm | L = 30 nm | L = 100 nm | L = 1,000 nm | No isotopes |
| --- | --- | --- | --- | --- | --- | --- |
| 100 | 2.42 | 0.910 | 1.44 | 1.96 | 2.36 | 2.76 |
| 300 | 1.21 | 0.796 | 1.00 | 1.13 | 1.20 | 1.30 |
| 600 | 0.756 | 0.612 | 0.694 | 0.735 | 0.754 | 0.792 |

#### Convergence

At 300 K, as means over directions in W/(m K):

| Run | Wave vectors | Range of the constants (Å) | As particles | Between branches | Total |
| --- | --- | --- | --- | --- | --- |
| Main | 225 | 6.36 | 0.999 | 0.211 | 1.210 |
| Coarser mesh | 84 | 6.36 | 0.795 | 0.338 | 1.133 |
| Coarser mesh and shorter range | 84 | 5.20 | 0.718 | 0.328 | 1.046 |

The runs' differences give an error bar on the mean at 300 K. Where the finer mesh gives more, what a mesh misses is taken to go as its spacing.

| Source | Arithmetic | Change (W/(m K)) |
| --- | --- | --- |
| Mesh, carried on to an endless one | (1.210 − 1.133)/(∛(225/84) − 1) | 0.198 |
| Range of the constants | 1.046 − 1.133 | −0.087 |

The root of the sum of their squares is 0.216 W/(m K).

A finite mesh misses the longest sound waves, and relaxation times treat collisions that keep the crystal momentum as if they resisted the flow. Both tend to make the value too low, and leaving out four-phonon scattering and defects makes it too high.

### The polymorph's values

At 300 K the mean is 1.21 ± 0.22 W/(m K). That bar is the mean's alone, and covers the mesh and the range of the third-order constants, but those constants weren't tested against DFT for S1. It doesn't cover the harmonic supercell's size, four-phonon scattering, the shift of frequencies with temperature or defects, which may matter more.

At 300 K S1 conducts 1.86, 1.62 and 0.197 W/(m K) along its conventional axes a, b and c. Half of its particle part comes from mean free paths under 7.1 nm, and grains of 30 nm would bring the mean down to 1.00 W/(m K).

The formula for the coherence counts beating within one layer, chain or molecular unit as flow, even where no force joins that unit to the next. So it can overstate the conductivity across weak bonds, and with it the mean, which the bar doesn't cover. The potential has no spins, so magnetic order, its heat capacity and its coupling to the lattice are left out. In S1 46% of the rms force at 300 K isn't harmonic, so its values at that temperature and above are rough. No separate long-range electric term is added to the phonons, so the splitting of longitudinal from transverse optical modes is missing at Γ and rough near it. The values are for a perfect crystal, and assume that the phase survives at each temperature.



Further known sources of error: the mesh of k-points or wave vectors.

## Local structure and the atoms' vibrations of polymorph S1

The phonons here are calculated in the learned interatomic potential that was used for the structure search.

Total scattering and X-ray absorption fine structure see distances between atoms, blurred by vibration. Neighbours tend to move together, so the blur is less than their separate motions would give. For two atoms joined by the unit vector d, the mean square relative displacement is σ² = d·U₁·d + d·U₂·d − 2⟨(d·u₁)(d·u₂)⟩, where U is an atom's own mean square displacement and the last term is summed over all the phonons with their phases.

### Polymorph S1

The phonons are the learned potential's, from a supercell of 1612 atoms and a mesh of 14×8×6 wave vectors. Distances are those of its static structure, with no thermal expansion.

#### Near contacts

Each row is a set of contacts that symmetry makes equal, in the first shell of its two elements. Two elements are listed if their shortest distance is within 1.25 times the larger of their nearest-neighbour distances. A shell ends at the widest gap in their distances that begins within 1.35 times the shortest. σ² is in Å². The last column is the share of the two atoms' separate motion at 300 K that their moving together removes.

| Pair | Length (Å) | In the primitive cell | σ² at 20 K | σ² at 100 K | σ² at 200 K | σ² at 300 K | σ² at 450 K | σ² at 600 K | Correlation |
| --- | --- | --- | --- | --- | --- | --- | --- | --- | --- |
| Cr–Cl | 2.333 | 4 | 0.0025 | 0.0026 | 0.0032 | 0.0040 | 0.0056 | 0.0072 | 86% |
| Cr–Cl | 2.333 | 4 | 0.0025 | 0.0026 | 0.0032 | 0.0041 | 0.0056 | 0.0072 | 87% |
| Cr–Cl | 2.334 | 4 | 0.0025 | 0.0026 | 0.0032 | 0.0041 | 0.0056 | 0.0072 | 86% |
| Cr–Cl | 2.337 | 8 | 0.0025 | 0.0026 | 0.0032 | 0.0041 | 0.0057 | 0.0073 | 86% |
| Cr–Cl | 2.339 | 4 | 0.0026 | 0.0026 | 0.0033 | 0.0042 | 0.0058 | 0.0074 | 87% |
| Sn–Cl | 2.282 | 4 | 0.0016 | 0.0016 | 0.0018 | 0.0021 | 0.0028 | 0.0035 | 98% |
| Sn–Cl | 2.282 | 4 | 0.0016 | 0.0016 | 0.0018 | 0.0021 | 0.0028 | 0.0035 | 98% |

Where a shell is narrow, a measurement sees its thermal σ² and the static variance of its lengths added together. By kind, and split at any gap of over 0.2 Å, these are:

| Pair | Contacts in the primitive cell | Mean length (Å) | Static variance (Å²) | Thermal σ² at 20 K (Å²) | At 300 K | Range of lengths (Å) | Range of σ² at 300 K |
| --- | --- | --- | --- | --- | --- | --- | --- |
| Cr–Cl | 24 | 2.336 | 0.0000 | 0.0025 | 0.0041 | 2.333 to 2.339 | 0.0040 to 0.0042 |
| Sn–Cl | 8 | 2.282 | 0.0000 | 0.0016 | 0.0021 | 2.282 to 2.282 | 0.0021 to 0.0021 |

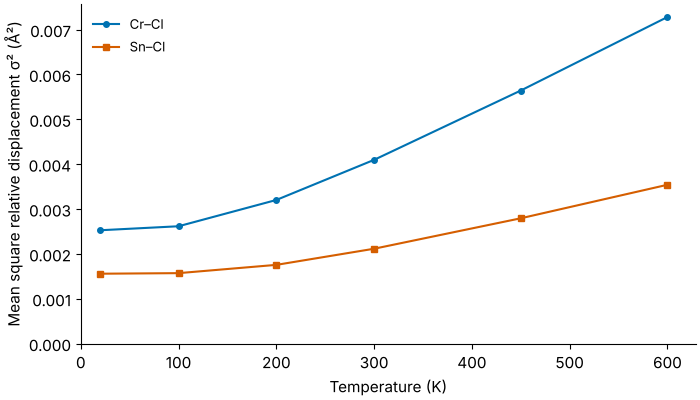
The mean σ² of each kind of near contact in S1. A stiff bond has a small value that rises slowly.

#### Pair distribution

Every pair within 13.5 Å adds a Gaussian of variance σ² at its distance. With ρᵢⱼ(r) the pairs of two elements per Å and per atom, each counted from both of its atoms, ρ the atoms per Å³ and w an element's weight, G(r) = Σ wᵢ·wⱼ·ρᵢⱼ(r)/(⟨w⟩²·r) − 4πr·ρ. Here ρ = 1/26.888. For X-rays w is taken as the atomic number, and for neutrons it is the natural element's scattering length in pymatgen's table. At 300 K, in 1/Å²:

| r (Å) | X-rays | neutrons |
| --- | --- | --- |
| 1.20 | −0.56 | −0.56 |
| 1.30 | −0.61 | −0.61 |
| 1.40 | −0.65 | −0.65 |
| 1.50 | −0.70 | −0.70 |
| 1.60 | −0.75 | −0.75 |
| 1.70 | −0.79 | −0.79 |
| 1.80 | −0.84 | −0.84 |
| 1.90 | −0.89 | −0.89 |
| 2.00 | −0.93 | −0.93 |
| 2.10 | −0.97 | −0.98 |
| 2.20 | 0.50 | −0.33 |
| 2.30 | 7.33 | 2.85 |
| 2.40 | 1.81 | 0.37 |
| 2.50 | −1.00 | −1.08 |
| 2.60 | −1.21 | −1.21 |
| 2.70 | −1.26 | −1.25 |
| 2.80 | −1.30 | −1.29 |
| 2.90 | −1.33 | −1.30 |
| 3.00 | −1.28 | −1.17 |
| 3.10 | −0.81 | −0.24 |
| 3.20 | 0.18 | 1.66 |
| 3.30 | 1.21 | 3.11 |
| 3.40 | 1.69 | 3.03 |
| 3.50 | 0.71 | 1.94 |
| 3.60 | 0.05 | 1.48 |
| 3.70 | −0.08 | 1.33 |
| 3.80 | −0.43 | 0.64 |
| 3.90 | −0.83 | −0.24 |
| 4.00 | −0.84 | −0.68 |
| 4.10 | −0.28 | −0.59 |
| 4.20 | 0.29 | −0.41 |
| 4.30 | 0.10 | −0.58 |
| 4.40 | −0.47 | −0.92 |
| 4.50 | −0.74 | −0.97 |
| 4.60 | −0.53 | −0.29 |
| 4.70 | −0.53 | −0.07 |
| 4.80 | −1.05 | −0.89 |
| 4.90 | −1.25 | −1.17 |
| 5.00 | −1.26 | −1.19 |
| 5.10 | −1.03 | −1.11 |
| 5.20 | −0.18 | −0.74 |
| 5.30 | 0.80 | −0.30 |
| 5.40 | 1.00 | −0.22 |
| 5.50 | 0.93 | −0.18 |
| 5.60 | 1.01 | 0.19 |
| 5.70 | 1.35 | 1.13 |
| 5.80 | 2.14 | 2.45 |
| 5.90 | 2.58 | 2.98 |
| 6.00 | 1.74 | 2.00 |
| 6.10 | 0.44 | 0.53 |
| 6.20 | −0.42 | −0.39 |
| 6.30 | −0.93 | −0.77 |
| 6.40 | −1.23 | −0.85 |
| 6.50 | −1.32 | −0.75 |
| 6.60 | −1.24 | −0.59 |
| 6.70 | −0.99 | −0.44 |
| 6.80 | −0.61 | −0.26 |
| 6.90 | −0.26 | −0.06 |
| 7.00 | 0.12 | 0.03 |
| 7.10 | 0.61 | 0.03 |
| 7.20 | 0.96 | 0.03 |
| 7.30 | 0.95 | 0.09 |
| 7.40 | 0.73 | 0.22 |
| 7.50 | 0.50 | 0.25 |
| 7.60 | 0.36 | 0.14 |
| 7.70 | 0.35 | 0.05 |
| 7.80 | 0.49 | −0.01 |
| 7.90 | 0.66 | −0.02 |
| 8.00 | 0.46 | −0.11 |

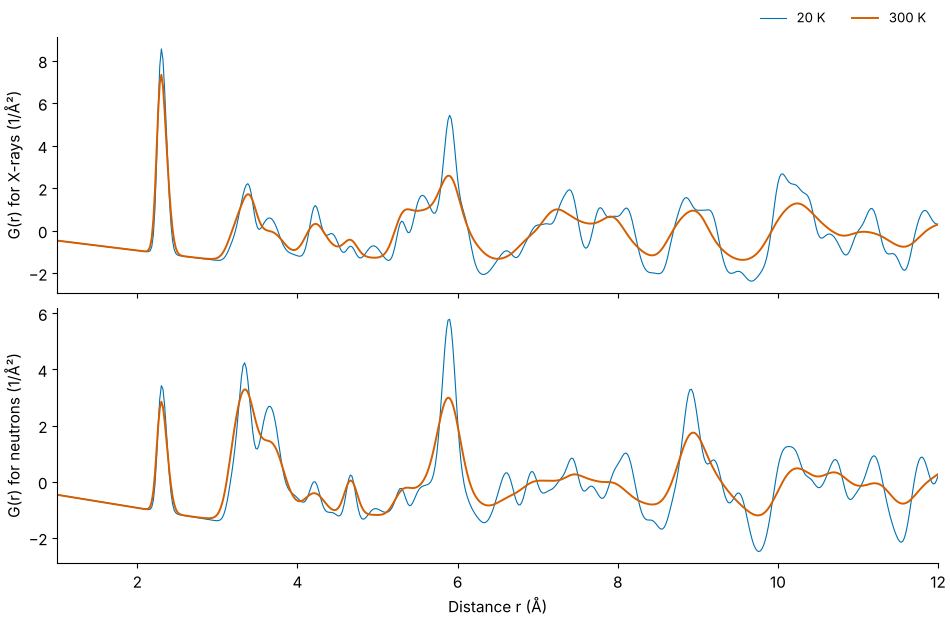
The reduced pair distribution function of S1 at 20 and 300 K, weighted for X-rays and for neutrons. The peaks' widths come from harmonic vibration alone, with no instrument's blur.

#### Kinetic energies and isotopes

An atom's kinetic energy K is half of its share of every mode's energy, and its mean force constant is its mass times its mean square angular frequency. K exceeds the classical 3kT/2 by an amount that, when hot, goes as the force constant over the mass, so among one element's sites the stiffest draws the heavy isotopes most. Modes too soft to count elsewhere are given their classical energy here. For a nominal isotope one unit heavier than the element's mean mass m, whether or not it has one, ln β = (K/kT − 3/2)/(m + 1), to first order in the mass. For the first site below at 300 K that is (42.096/25.852 − 1.5)/(35.45 + 1) = 3.52×10⁻³. Between two phases at equilibrium the difference of their 1000 ln β is the vibrational part of the fractionation, per thousand. In the heaviest elements the nucleus's size matters more.

| Element | Atoms | Nearest neighbour (Å) | K at 20 K (meV) | K at 300 K | K at 600 K | Force constant (N/m) | 1000 ln β at 300 K | At 600 K |
| --- | --- | --- | --- | --- | --- | --- | --- | --- |
| Cl | 4 | 2.282 | 15.300 | 42.096 | 79.277 | 98 | 3.52 | 0.91 |
| Cl | 4 | 2.282 | 15.206 | 42.079 | 79.269 | 98 | 3.50 | 0.91 |
| Cl | 4 | 2.333 | 19.546 | 42.581 | 79.502 | 110 | 4.04 | 1.03 |
| Cl | 4 | 2.333 | 19.718 | 42.647 | 79.536 | 112 | 4.11 | 1.05 |
| Cl | 4 | 2.337 | 19.524 | 42.573 | 79.497 | 110 | 4.03 | 1.03 |
| Cr | 2 | 2.334 | 24.038 | 44.498 | 80.509 | 246 | 4.18 | 1.08 |
| Cr | 2 | 2.333 | 24.053 | 44.506 | 80.513 | 246 | 4.18 | 1.08 |
| Sn | 2 | 2.282 | 14.790 | 42.226 | 79.351 | 343 | 1.11 | 0.29 |

### Limits

As a test, six supercells were drawn from the harmonic phonons' own distribution of displacements, with zero-point motion. This is the rms force that the harmonic constants miss in them, as a share of the whole, at the first of 100, 300 and 600 K where it passes 40%. The test's supercell is smaller than the phonons', and has harmonic constants of its own. A large share need not shift an element's mean frequency much.

| T (K) | All atoms of S1 | Cl | Cr | Sn |
| --- | --- | --- | --- | --- |
| 300 | 46% | 53% | 22% | 45% |

The motion is harmonic, so the peaks are symmetric. These values have no error bar of their own. The potential has no spins, so magnetic order, its heat capacity and its coupling to the lattice are left out. In S1 46% of the rms force at 300 K isn't harmonic, so its values at that temperature and above are rough. No separate long-range electric term is added to the phonons, so the splitting of longitudinal from transverse optical modes is missing at Γ and rough near it.

## Optical properties of Cr2SnCl10 in polymorph S1

It is one ordered structure, in space group P1.

#### Set-up

The cell has 26 atoms, and these vectors in Å, which fix the axes x, y and z and all fractional coordinates: a₁ = (5.9194, -0.0009, -0.0063); a₂ = (0.0014, 10.2890, -0.0021); a₃ = (1.9467, 0.0234, 11.6051). The ground state is that of r²SCAN+rVV10 in VASP, at 600 eV on a 4×3×2 mesh, with 224 valence electrons. A Hubbard U − J of 2.3 eV on the d shell of Cr is added, as calculated in VASP for this composition, chosen within the range tried to match HSE06's moment, and the structure is kept as it was relaxed, without a U and with the relaxation's own spins. The spins are in the lowest collinear order that was found for a cell of 26 atoms, with all parallel.

```
       N       E                     dE             d eps       ncg     rms          rms(c)
DAV:   1     0.414524853628E+04    0.41452E+04   -0.88844E+04 13470   0.542E+03
DAV:   2     0.113356041401E+04   -0.30117E+04   -0.27679E+04 15552   0.178E+03
DAV:   3     0.106577131166E+02   -0.11229E+04   -0.10547E+04 15878   0.718E+02
DAV:   4    -0.274020262603E+03   -0.28468E+03   -0.27383E+03 15776   0.474E+02
DAV:   5    -0.328039337465E+03   -0.54019E+02   -0.52235E+02 15904   0.252E+02
DAV:   6    -0.338290082511E+03   -0.10251E+02   -0.99205E+01 15904   0.120E+02    0.490E+01
DAV:   7    -0.254391325036E+03    0.83899E+02   -0.13003E+02 15424   0.119E+02    0.241E+01
DAV:   8    -0.259278315067E+03   -0.48870E+01   -0.19745E+01 15888   0.481E+01    0.205E+01
DAV:   9    -0.260689137091E+03   -0.14108E+01   -0.46268E+00 15760   0.314E+01    0.122E+01
DAV:  10    -0.260856440633E+03   -0.16730E+00   -0.24537E+00 15704   0.181E+01    0.534E+00
DAV:  11    -0.261146533340E+03   -0.29009E+00   -0.56676E-01 15800   0.957E+00    0.223E+00
DAV:  12    -0.261125125376E+03    0.21408E-01   -0.11036E-01 15696   0.639E+00    0.114E+00
DAV:  13    -0.261115248388E+03    0.98770E-02   -0.53112E-02 15512   0.249E+00    0.683E-01
DAV:  14    -0.261112591309E+03    0.26571E-02   -0.15663E-02 15400   0.180E+00    0.294E-01
DAV:  15    -0.261110417029E+03    0.21743E-02   -0.39046E-03 15416   0.916E-01    0.226E-01
DAV:  16    -0.261108430090E+03    0.19869E-02   -0.96944E-04 15360   0.555E-01    0.145E-01
DAV:  17    -0.261106775665E+03    0.16544E-02   -0.19392E-03 14928   0.530E-01    0.181E-01
DAV:  18    -0.261106498431E+03    0.27723E-03   -0.29480E-03 13816   0.331E-01    0.783E-02
DAV:  19    -0.261106515235E+03   -0.16803E-04   -0.97398E-04 13224   0.215E-01    0.506E-02
DAV:  20    -0.261106527283E+03   -0.12048E-04   -0.14447E-04 11752   0.139E-01    0.283E-02
DAV:  21    -0.261106518431E+03    0.88518E-05   -0.41246E-05  8248   0.148E-01    0.151E-02
DAV:  22    -0.261106523017E+03   -0.45861E-05   -0.15217E-04 11816   0.617E-02    0.111E-02
DAV:  23    -0.261106524681E+03   -0.16639E-05   -0.61633E-06  6256   0.502E-02
   1 F= -.26110652E+03 E0= -.26110652E+03  d E =-.411738E-47  mag=    12.0001
```

Its density was then held while many empty bands were found on other meshes. ε₂ is the sum of the squared dipoles of all the vertical transitions at each energy, integrated by tetrahedra, and ε₁ follows from it by the Kramers–Kronig relation. This treats electrons and holes as independent, so it has no excitons, no local fields and no transitions that need a phonon. These are the optical run's main settings.

```
ENCUT = 600
NBANDS = 322
ISMEAR = -5
SIGMA = 0.03
ISPIN = 2
LDAU = True
LDAUL = -1 2 -1
LDAUU = 0.0 2.3 0.0
METAGGA = R2SCAN
LUSE_VDW = True
BPARAM = 11.95
CPARAM = 0.0093
ICHARG = 11
LOPTICS = True
OMEGAMAX = 120
NEDOS = 12001
CSHIFT = 1e-06
```

#### Convergence

On the 3×2×2 mesh VASP's real part begins with the static tensor:

```
  frequency dependent      REAL DIELECTRIC FUNCTION (independent particle, no local field effects) density-density
     E(ev)        X           Y           Z          XY          YZ          ZX
    0.000000    3.632719    3.607838    3.473175    0.000165    0.000242    0.002106
```

On the 4×3×2 mesh VASP's real part begins with the static tensor:

```
  frequency dependent      REAL DIELECTRIC FUNCTION (independent particle, no local field effects) density-density
     E(ev)        X           Y           Z          XY          YZ          ZX
    0.000000    3.637989    3.610884    3.473926   -0.000469    0.000291    0.003166
```

| Mesh | Distinct points | Bands | Complete to (eV) | Least direct gap (eV) | ε₁(0) along x | Along y | Along z | Mean |
| --- | --- | --- | --- | --- | --- | --- | --- | --- |
| 3×2×2 | 8 | 336 | 26.39 | 3.340 | 3.633 | 3.608 | 3.473 | 3.571 |
| 4×3×2 | 14 | 336 | 26.32 | 3.331 | 3.638 | 3.611 | 3.474 | 3.574 |

A run is complete up to its top band's lowest level, measured from the valence top. VASP rounds the number of bands up to suit its processors, so two meshes can have unlike numbers. The finer mesh is the one used from here on. As a check, the static limit was also summed directly from the dipoles at the mesh's points, as ε = 1 + (8π e²/V) Σ w r²/ΔE, where r² is the squared dipole as a mean over x, y and z, with e² = 14.400 eV Å, V = 706.94 Å³ and w each point's weight with its spins. That gives 3.569, against 3.574 from VASP. Up to 24 eV, where both runs are complete, this sum is 3.538 on the coarser mesh and 3.537 on the finer. The table shows how this sum and the oscillator strengths build up with the transitions' energy.

| Up to (eV) | ε₁(0) so far | Electrons' worth of strength |
| --- | --- | --- |
| 4 | 1.118 | 0.82 |
| 5 | 1.479 | 4.67 |
| 6 | 1.754 | 8.85 |
| 7 | 2.017 | 14.67 |
| 8 | 2.200 | 20.03 |
| 9 | 2.326 | 24.57 |
| 10 | 2.458 | 30.81 |
| 11 | 2.638 | 40.97 |
| 12 | 2.826 | 53.68 |
| 14 | 3.153 | 81.88 |
| 16 | 3.349 | 104.17 |
| 18 | 3.439 | 117.35 |
| 20 | 3.494 | 127.43 |
| 22 | 3.522 | 133.83 |
| 24 | 3.537 | 137.84 |
| 26 | 3.546 | 140.65 |
| 28 | 3.551 | 142.43 |
| 30 | 3.553 | 143.54 |
| all | 3.569 | 159.57 |

A complete set of bands would give about the cell's 224 electrons, so 64 are missing, all in transitions above 26.32 eV. One electron's strength at the energy ΔE adds (4π e² ħ²/mV)/ΔE² = 1.95 eV²/ΔE² to the static permittivity. So the permittivity here is too low, by at most 64 × 1.95/26.32² = 0.18, and by less as far as those transitions lie higher.

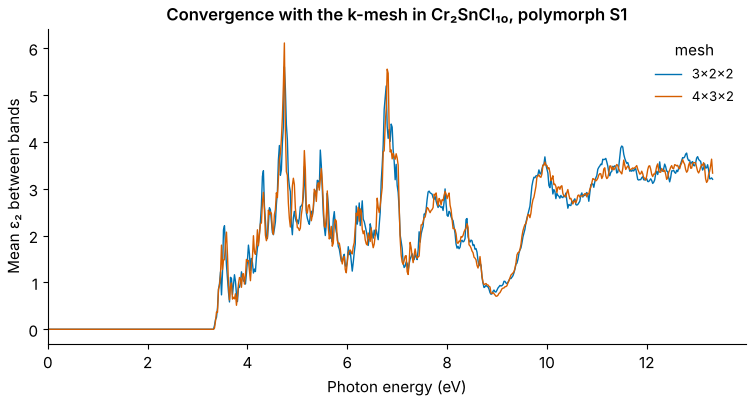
The mean ε₂ of transitions between bands on each k-mesh, as calculated, with no shift and no further smoothing.

#### The gap

The band edges were sought on the finer mesh and in a further run at the held density, at Γ and at the points where the band edges lay without a U. These are VASP's levels in eV round the gap, where the edges and the least direct gap lie.

```
 spin component 1
 k-point     2 :       0.0000    0.0000    0.5000
  band No.  band energies     occupation
    117      -0.2328      1.00000
    118      -0.1142      1.00000
    119       3.2311      0.00000
    120       3.2387      0.00000
 spin component 1
 k-point     1 :      -0.2500    0.3333    0.5000
  band No.  band energies     occupation
    117      -0.1633      1.00000
    118      -0.1534      1.00000
    119       3.1775      0.00000
    120       3.2048      0.00000
```

So r²SCAN+rVV10+U has the valence top at (0, 0, 0.5), spin 1 and the conduction bottom at (-0.25, 0.333, 0.5), spin 1, and its gap is 3.1775 − (-0.1142) = 3.292 eV. The least direct gap is 3.331 eV, at (-0.25, 0.333, 0.5), spin 1.

A semilocal functional tends to make gaps too narrow, so the levels were calculated again in the hybrid HSE06, with no U. A gap needs fewer k-points than a spectrum does. It was run at 500 eV on a 3×2×1 mesh, with the points where the band edges lay without a U added at no weight where the mesh lacks them. r²SCAN+U was run first with the same settings and no rVV10, to give the starting orbitals and a gap to compare with.

```
 spin component 1
 k-point     1 :       0.0000    0.0000    0.0000
  band No.  band energies     occupation
    117      -0.2232      1.00000
    118      -0.1236      1.00000
    119       3.2324      0.00000
    120       3.2545      0.00000
 k-point     2 :       0.3333    0.0000    0.0000
  band No.  band energies     occupation
    117      -0.1910      1.00000
    118      -0.1717      1.00000
    119       3.1870      0.00000
    120       3.2630      0.00000
 k-point     3 :       0.0000    0.5000    0.0000
  band No.  band energies     occupation
    117      -0.1568      1.00000
    118      -0.1530      1.00000
    119       3.2296      0.00000
    120       3.2332      0.00000
 k-point     4 :       0.3333    0.5000    0.0000
  band No.  band energies     occupation
    117      -0.1490      1.00000
    118      -0.1460      1.00000
    119       3.2168      0.00000
    120       3.2214      0.00000
 k-point     5 :       0.0000    0.0000    0.5000
  band No.  band energies     occupation
    117      -0.2290      1.00000
    118      -0.1116      1.00000
    119       3.2385      0.00000
    120       3.2462      0.00000
 k-point     6 :       0.2500    0.3333    0.5000
  band No.  band energies     occupation
    117      -0.1601      1.00000
    118      -0.1504      1.00000
    119       3.1869      0.00000
    120       3.2135      0.00000
 spin component 2
 k-point     1 :       0.0000    0.0000    0.0000
  band No.  band energies     occupation
    105      -0.4341      1.00000
    106      -0.4181      1.00000
    107       3.5304      0.00000
    108       3.8282      0.00000
 k-point     2 :       0.3333    0.0000    0.0000
  band No.  band energies     occupation
    105      -0.5706      1.00000
    106      -0.5293      1.00000
    107       3.6892      0.00000
    108       3.7945      0.00000
 k-point     3 :       0.0000    0.5000    0.0000
  band No.  band energies     occupation
    105      -0.4964      1.00000
    106      -0.4540      1.00000
    107       3.6903      0.00000
    108       3.6928      0.00000
 k-point     4 :       0.3333    0.5000    0.0000
  band No.  band energies     occupation
    105      -0.5020      1.00000
    106      -0.4478      1.00000
    107       3.7273      0.00000
    108       3.7537      0.00000
 k-point     5 :       0.0000    0.0000    0.5000
  band No.  band energies     occupation
    105      -0.4331      1.00000
    106      -0.4218      1.00000
    107       3.5924      0.00000
    108       3.8317      0.00000
 k-point     6 :       0.2500    0.3333    0.5000
  band No.  band energies     occupation
    105      -0.5416      1.00000
    106      -0.5296      1.00000
    107       3.6833      0.00000
    108       3.7609      0.00000
```

Its gap is 3.1869 − (-0.1116) = 3.299 eV, and its least direct gap among these few points 3.337 eV. The hybrid then took these settings and cycles.

```
ENCUT = 500
NBANDS = 136
ISPIN = 2
GGA = PE
LHFCALC = True
HFSCREEN = 0.20787
PRECFOCK = Fast
```

```
       N       E                     dE             d eps       ncg     rms          rms(c)
DAV:   1    -0.150339755753E+03   -0.15034E+03   -0.38441E+00  5200   0.167E+01    0.238E+00
DAV:   2    -0.150397383663E+03   -0.57628E-01   -0.40060E-01  6520   0.453E+00    0.303E+00
DAV:   3    -0.150399002260E+03   -0.16186E-02   -0.22738E-02  6112   0.163E+00    0.250E+00
DAV:   4    -0.150397827067E+03    0.11752E-02   -0.26394E-03  3496   0.694E-01    0.192E+00
DAV:   5    -0.150397070860E+03    0.75621E-03   -0.34379E-03  3744   0.403E-01    0.145E+00
DAV:   6    -0.150396797580E+03    0.27328E-03   -0.91727E-04  2344   0.433E-01    0.109E+00
DAV:   7    -0.150396681055E+03    0.11653E-03   -0.77419E-04  2168   0.414E-01
   1 F= -.15039668E+03 E0= -.15039668E+03  d E =-.153294E-18  mag=    12.0000
```

These are its levels at every point that was run.

```
 spin component 1
 k-point     1 :       0.0000    0.0000    0.0000
  band No.  band energies     occupation
    117      -0.7663      1.00000
    118      -0.6564      1.00000
    119       3.4923      0.00000
    120       3.5337      0.00000
 k-point     2 :       0.3333    0.0000    0.0000
  band No.  band energies     occupation
    117      -0.7575      1.00000
    118      -0.7122      1.00000
    119       3.4424      0.00000
    120       3.5358      0.00000
 k-point     3 :       0.0000    0.5000    0.0000
  band No.  band energies     occupation
    117      -0.6923      1.00000
    118      -0.6895      1.00000
    119       3.4992      0.00000
    120       3.5015      0.00000
 k-point     4 :       0.3333    0.5000    0.0000
  band No.  band energies     occupation
    117      -0.6858      1.00000
    118      -0.6830      1.00000
    119       3.4760      0.00000
    120       3.4815      0.00000
 k-point     5 :       0.0000    0.0000    0.5000
  band No.  band energies     occupation
    117      -0.7700      1.00000
    118      -0.6465      1.00000
    119       3.4980      0.00000
    120       3.5250      0.00000
 k-point     6 :       0.2500    0.3333    0.5000
  band No.  band energies     occupation
    117      -0.6981      1.00000
    118      -0.6941      1.00000
    119       3.4432      0.00000
    120       3.4710      0.00000
 spin component 2
 k-point     1 :       0.0000    0.0000    0.0000
  band No.  band energies     occupation
    105      -0.9745      1.00000
    106      -0.9589      1.00000
    107       3.8534      0.00000
    108       4.1509      0.00000
 k-point     2 :       0.3333    0.0000    0.0000
  band No.  band energies     occupation
    105      -1.1626      1.00000
    106      -1.1162      1.00000
    107       4.0263      0.00000
    108       4.1427      0.00000
 k-point     3 :       0.0000    0.5000    0.0000
  band No.  band energies     occupation
    105      -1.0753      1.00000
    106      -1.0363      1.00000
    107       4.0316      0.00000
    108       4.0348      0.00000
 k-point     4 :       0.3333    0.5000    0.0000
  band No.  band energies     occupation
    105      -1.0925      1.00000
    106      -1.0389      1.00000
    107       4.0511      0.00000
    108       4.1121      0.00000
 k-point     5 :       0.0000    0.0000    0.5000
  band No.  band energies     occupation
    105      -0.9728      1.00000
    106      -0.9612      1.00000
    107       3.9276      0.00000
    108       4.1489      0.00000
 k-point     6 :       0.2500    0.3333    0.5000
  band No.  band energies     occupation
    105      -1.1427      1.00000
    106      -1.1059      1.00000
    107       4.0222      0.00000
    108       4.1109      0.00000
```

The valence top lies at (0, 0, 0.5) in spin 1 and the conduction bottom at (0.333, 0, 0) in spin 1, so the gap is 3.4424 − (-0.6465) = 4.089 eV. Among these points the least direct gap is 4.137 eV, at (0.25, 0.333, 0.5). At the same settings the hybrid thus changes the gap by +0.790 eV. Those settings, with no rVV10, a lower cutoff and fewer points, take the gap from r²SCAN+rVV10+U's 3.292 to 3.299 eV, which no error bar here covers. Against the gap of the spectrum's own bands, HSE06's lies 4.0889 − 3.2917 = 0.7972 eV higher. Moving all their empty levels up by that puts their least direct gap at 3.331 + 0.797 = 4.13 eV.

These are the gaps within each spin, from the levels of those two runs.

| Spin | r²SCAN+U (eV) | HSE06 (eV) | Change |
| --- | --- | --- | --- |
| 1 | 3.298 | 4.089 | +0.791 |
| 2 | 3.948 | 4.812 | +0.864 |

For an error bar both were run again on a 2×1×1 mesh. First r²SCAN+U, then HSE06:

```
 spin component 1
 k-point     3 :       0.0000    0.0000    0.5000
  band No.  band energies     occupation
    117      -0.2249      1.00000
    118      -0.1088      1.00000
    119       3.2422      0.00000
    120       3.2439      0.00000
 spin component 1
 k-point     4 :       0.2500    0.3333    0.5000
  band No.  band energies     occupation
    117      -0.1540      1.00000
    118      -0.1454      1.00000
    119       3.1871      0.00000
    120       3.2138      0.00000
```

```
 spin component 1
 k-point     3 :       0.0000    0.0000    0.5000
  band No.  band energies     occupation
    117      -0.7696      1.00000
    118      -0.6464      1.00000
    119       3.5033      0.00000
    120       3.5266      0.00000
 spin component 1
 k-point     4 :       0.2500    0.3333    0.5000
  band No.  band energies     occupation
    117      -0.6904      1.00000
    118      -0.6859      1.00000
    119       3.4418      0.00000
    120       3.4698      0.00000
```

Here the gaps are 3.1871 − (-0.1088) = 3.296 eV and 3.4418 − (-0.6464) = 4.088 eV, so the hybrid's change is +0.792 eV. HSE06's gaps on the two meshes differ by |4.0889 − 4.0882| = 0.0007 eV.

Spin–orbit coupling was left out, since without a U no p, d or f shell of arsenic or a heavier element makes up 5% of either band edge.

#### Which transitions are allowed

A transition's oscillator strength along an axis is f = ΔE |r|² / (ħ²/2m), with r the dipole between its two states, read from VASP's file WAVEDER. It is added up over degenerate levels, for one spin. ħ²/2m is 3.810 eV Å². Here and below, physical constants are CODATA's. V1 is the highest filled band and C1 the lowest empty one. Here a transition counts as allowed if f reaches 0.05 along some axis, as forbidden if it stays under 0.001, and as weak in between. These are the lowest at the points of the further run, among those from at most the 11 highest filled bands to at most the 7 lowest empty ones, with r²SCAN+rVV10+U's own energies.

At (-0.25, 0.333, 0.5):

| ΔE (eV) | Spin | From | To | r² along x, y, z (Å²) | f along x | f along y | f along z | Kind |
| --- | --- | --- | --- | --- | --- | --- | --- | --- |
| 3.331 | 1 | V1 (Cl p 59% and Cr d 41%) | C1 (Cr d 79% and Cl p 17%) | 0.0040, 0.0011, 0.0000 | 0.0035 | 0.0010 | 0.0000 | weak |
| 3.341 | 1 | V2 (Cl p 58% and Cr d 42%) | C1 (Cr d 79% and Cl p 17%) | 0.0107, 0.0030, 0.0001 | 0.0094 | 0.0026 | 0.0001 | weak |
| 3.358 | 1 | V1 (Cl p 59% and Cr d 41%) | C2 (Cr d 81% and Cl p 17%) | 0.0221, 0.0021, 0.0001 | 0.0195 | 0.0018 | 0.0001 | weak |
| 3.368 | 1 | V2 (Cl p 58% and Cr d 42%) | C2 (Cr d 81% and Cl p 17%) | 0.0296, 0.0029, 0.0002 | 0.0261 | 0.0025 | 0.0001 | weak |
| 3.402 | 1 | V1 (Cl p 59% and Cr d 41%) | C3 (Cr d 81% and Cl p 17%) | 0.0009, 0.0011, 0.0010 | 0.0008 | 0.0010 | 0.0009 | weak |
| 3.412 | 1 | V2 (Cl p 58% and Cr d 42%) | C3 (Cr d 81% and Cl p 17%) | 0.0479, 0.0009, 0.0071 | 0.0429 | 0.0008 | 0.0064 | weak |
| 3.420 | 1 | V1 (Cl p 59% and Cr d 41%) | C4 (Cr d 79% and Cl p 16%) | 0.1036, 0.0058, 0.0063 | 0.0930 | 0.0052 | 0.0056 | allowed |
| 3.430 | 1 | V2 (Cl p 58% and Cr d 42%) | C4 (Cr d 79% and Cl p 16%) | 0.0073, 0.0045, 0.0002 | 0.0066 | 0.0041 | 0.0002 | weak |
| 3.446 | 1 | V1 (Cl p 59% and Cr d 41%) | C5 (Cr d 82% and Cl p 15%) | 0.0429, 0.0181, 0.0007 | 0.0388 | 0.0164 | 0.0006 | weak |
| 3.456 | 1 | V2 (Cl p 58% and Cr d 42%) | C5 (Cr d 82% and Cl p 15%) | 0.0533, 0.0116, 0.0006 | 0.0484 | 0.0105 | 0.0005 | weak |
| 3.460 | 1 | V3 (Cl p 52% and Cr d 47%) | C1 (Cr d 79% and Cl p 17%) | 0.0012, 0.0252, 0.0056 | 0.0011 | 0.0229 | 0.0051 | weak |
| 3.483 | 1 | V1 (Cl p 59% and Cr d 41%) | C6 (Cr d 82% and Cl p 17%) | 0.0017, 0.0383, 0.0196 | 0.0015 | 0.0350 | 0.0179 | weak |

At (0, 0, 0.5):

| ΔE (eV) | Spin | From | To | r² along x, y, z (Å²) | f along x | f along y | f along z | Kind |
| --- | --- | --- | --- | --- | --- | --- | --- | --- |
| 3.345 | 1 | V1 (Cl p 50% and Cr d 49%) | C1 (Cr d 80% and Cl p 19%) | 0.0000, 0.0000, 0.0000 | 0.0000 | 0.0000 | 0.0000 | forbidden |
| 3.353 | 1 | V1 (Cl p 50% and Cr d 49%) | C2 (Cr d 82% and Cl p 15%) | 0.0000, 0.0000, 0.0000 | 0.0000 | 0.0000 | 0.0000 | forbidden |
| 3.364 | 1 | V1 (Cl p 50% and Cr d 49%) | C3 (Cr d 81% and Cl p 16%) | 0.0000, 0.0000, 0.0000 | 0.0000 | 0.0000 | 0.0000 | forbidden |
| 3.377 | 1 | V1 (Cl p 50% and Cr d 49%) | C4 (Cr d 84% and Cl p 15%) | 0.0041, 0.0000, 0.0014 | 0.0036 | 0.0000 | 0.0012 | weak |
| 3.443 | 1 | V1 (Cl p 50% and Cr d 49%) | C5 (Cr d 83% and Cl p 15%) | 0.1887, 0.0000, 0.0437 | 0.1706 | 0.0000 | 0.0395 | allowed |
| 3.447 | 1 | V1 (Cl p 50% and Cr d 49%) | C6 (Cr d 80% and Cl p 19%) | 0.0000, 0.0039, 0.0000 | 0.0000 | 0.0035 | 0.0000 | weak |
| 3.464 | 1 | V2 (Cl p 76% and Cr d 23%) | C1 (Cr d 80% and Cl p 19%) | 0.0009, 0.0000, 0.0003 | 0.0008 | 0.0000 | 0.0003 | forbidden |
| 3.472 | 1 | V2 (Cl p 76% and Cr d 23%) | C2 (Cr d 82% and Cl p 15%) | 0.0000, 0.0000, 0.0000 | 0.0000 | 0.0000 | 0.0000 | forbidden |
| 3.480 | 1 | V3 (Cl p 76% and Cr d 23%) | C1 (Cr d 80% and Cl p 19%) | 0.0000, 0.0000, 0.0000 | 0.0000 | 0.0000 | 0.0000 | forbidden |
| 3.483 | 1 | V2 (Cl p 76% and Cr d 23%) | C3 (Cr d 81% and Cl p 16%) | 0.0000, 0.0002, 0.0000 | 0.0000 | 0.0001 | 0.0000 | forbidden |
| 3.487 | 1 | V3 (Cl p 76% and Cr d 23%) | C2 (Cr d 82% and Cl p 15%) | 0.0000, 0.0000, 0.0000 | 0.0000 | 0.0000 | 0.0000 | forbidden |
| 3.495 | 1 | V2 (Cl p 76% and Cr d 23%) | C4 (Cr d 84% and Cl p 15%) | 0.0000, 0.0000, 0.0000 | 0.0000 | 0.0000 | 0.0000 | forbidden |

At Γ:

| ΔE (eV) | Spin | From | To | r² along x, y, z (Å²) | f along x | f along y | f along z | Kind |
| --- | --- | --- | --- | --- | --- | --- | --- | --- |
| 3.351 | 1 | V1 (Cr d 51% and Cl p 49%) | C1 (Cr d 79% and Cl p 20%) | 0.0000, 0.0000, 0.0000 | 0.0000 | 0.0000 | 0.0000 | forbidden |
| 3.374 | 1 | V1 (Cr d 51% and Cl p 49%) | C2 (Cr d 83% and Cl p 15%) | 0.0037, 0.0000, 0.0016 | 0.0033 | 0.0000 | 0.0015 | weak |
| 3.382 | 1 | V1 (Cr d 51% and Cl p 49%) | C3 (Cr d 84% and Cl p 15%) | 0.0000, 0.0006, 0.0000 | 0.0000 | 0.0005 | 0.0000 | forbidden |
| 3.384 | 1 | V1 (Cr d 51% and Cl p 49%) | C4 (Cr d 82% and Cl p 15%) | 0.0000, 0.0000, 0.0000 | 0.0000 | 0.0000 | 0.0000 | forbidden |
| 3.427 | 1 | V1 (Cr d 51% and Cl p 49%) | C5 (Cr d 82% and Cl p 15%) | 0.1893, 0.0000, 0.0653 | 0.1702 | 0.0000 | 0.0587 | allowed |
| 3.452 | 1 | V2 (Cl p 76% and Cr d 24%) | C1 (Cr d 79% and Cl p 20%) | 0.0008, 0.0000, 0.0000 | 0.0007 | 0.0000 | 0.0000 | forbidden |
| 3.464 | 1 | V1 (Cr d 51% and Cl p 49%) | C6 (Cr d 80% and Cl p 19%) | 0.0000, 0.0014, 0.0000 | 0.0000 | 0.0013 | 0.0000 | weak |
| 3.474 | 1 | V2 (Cl p 76% and Cr d 24%) | C2 (Cr d 83% and Cl p 15%) | 0.0000, 0.0000, 0.0000 | 0.0000 | 0.0000 | 0.0000 | forbidden |
| 3.475 | 1 | V3 (Cl p 76% and Cr d 23%) | C1 (Cr d 79% and Cl p 20%) | 0.0000, 0.0000, 0.0000 | 0.0000 | 0.0000 | 0.0000 | forbidden |
| 3.482 | 1 | V2 (Cl p 76% and Cr d 24%) | C3 (Cr d 84% and Cl p 15%) | 0.0000, 0.0000, 0.0000 | 0.0000 | 0.0000 | 0.0000 | forbidden |
| 3.484 | 1 | V2 (Cl p 76% and Cr d 24%) | C4 (Cr d 82% and Cl p 15%) | 0.0000, 0.0007, 0.0000 | 0.0000 | 0.0006 | 0.0000 | forbidden |
| 3.498 | 1 | V3 (Cl p 76% and Cr d 23%) | C2 (Cr d 83% and Cl p 15%) | 0.0000, 0.0000, 0.0000 | 0.0000 | 0.0000 | 0.0000 | forbidden |

The lowest transition, at (-0.25, 0.333, 0.5), goes from Cl p 59% and Cr d 41% to Cr d 79% and Cl p 17%. It is weak, with f = 0.004 along x. The lowest allowed one at the points listed lies 0.089 eV higher, at (-0.25, 0.333, 0.5).

#### The spectrum

These are rows of VASP's imaginary part, every 0.1 eV and then every 0.5, on the 4×3×2 mesh, from just under the gap, before any shift.

```
  frequency dependent IMAGINARY DIELECTRIC FUNCTION (independent particle, no local field effects) density-density
     E(ev)      X         Y         Z        XY        YZ        ZX
    3.100000    0.000000    0.000000    0.000000    0.000000    0.000000    0.000000
    3.200000    0.000000    0.000000    0.000000    0.000000    0.000000    0.000000
    3.300000    0.000000    0.000000    0.000000    0.000000    0.000000    0.000000
    3.400000    0.612554    0.334201    0.041203   -0.011122   -0.002516   -0.014025
    3.500000    1.010494    1.575333    1.083878    0.007669   -0.067390   -0.199942
    3.600000    1.534112    1.432754    1.650111    0.010964   -0.132333   -0.161240
    3.700000    0.873768    0.676115    0.187165   -0.012493   -0.011843    0.021172
    3.800000    0.897385    1.099000    0.161873   -0.062900   -0.004704    0.071091
    3.900000    1.687357    1.535515    0.549843   -0.056719   -0.004082    0.092967
    4.000000    1.373904    2.022822    0.979250   -0.059178   -0.056293    0.156091
    4.100000    1.516253    1.342296    1.543163    0.064685    0.057703    0.063867
    4.200000    1.601079    2.620038    2.802799   -0.033874    0.017239    0.634592
    4.300000    3.931744    2.549859    2.303118   -0.037597    0.019468   -0.282567
    4.400000    1.669563    2.148414    1.915278   -0.043464    0.029981    0.048631
    4.500000    1.872358    1.946843    2.470155   -0.006883   -0.038516    0.340013
    4.600000    3.577604    2.153027    2.389452   -0.013307    0.039369    0.352951
    4.700000    6.097009    5.073157    2.217659    0.029535    0.098524   -0.779273
    4.800000    4.109146    3.563417    2.546337   -0.024300    0.042102   -0.535017
    4.900000    3.125921    4.482621    1.647418    0.027606   -0.043246    0.319100
    5.000000    2.708231    2.511701    1.259871    0.152373    0.032204   -0.066979
    5.100000    3.089784    2.772461    2.086839   -0.009519    0.034584   -0.158413
    5.200000    2.468600    2.818816    2.226938   -0.048875   -0.031184    0.153496
    5.300000    2.585602    2.841693    1.939262    0.019234   -0.045295    0.051859
    5.400000    3.319720    3.166767    2.969045   -0.019452   -0.029106   -0.095757
    5.500000    2.620165    3.669577    3.116824    0.173697    0.129172    0.599875
    5.600000    2.791210    3.564626    3.221066   -0.024373   -0.012122    0.462493
    5.700000    1.407803    1.807563    2.088725    0.000024    0.015672    0.009776
    5.800000    1.924699    1.927746    1.683849   -0.005385    0.020240   -0.090642
    5.900000    1.308153    1.067057    1.666273    0.028070   -0.047406    0.081286
    6.000000    1.684627    1.518671    1.218794   -0.055820   -0.013416   -0.090691
    6.100000    1.884096    1.478843    1.437213    0.006550    0.022893    0.043593
    6.200000    2.948826    2.889903    1.647219    0.068974    0.007746    0.092443
    6.300000    2.416565    2.490210    1.292912   -0.011518   -0.004962   -0.046754
    6.400000    1.977445    1.765176    1.346070   -0.037500   -0.059862   -0.149931
    6.500000    1.514627    1.869161    2.034121    0.004509    0.046470   -0.092435
    6.600000    3.191312    3.716990    1.844025    0.183161   -0.015040   -0.420155
    6.700000    3.022292    3.311898    2.325988    0.006541   -0.098729   -0.115392
    6.800000    5.960649    4.769177    5.790043   -0.061849   -0.023448    0.392576
    6.900000    3.839438    2.280607    4.690126    0.014816    0.045550   -0.230200
    7.000000    2.902945    2.474115    5.787860   -0.129028    0.052674    0.010459
    7.100000    1.228967    1.202697    1.823616    0.021034    0.027611   -0.010075
    7.200000    1.034919    1.025470    1.484293   -0.002871    0.006183    0.202095
    7.300000    1.591292    1.182654    1.734227   -0.023027   -0.014616    0.186839
    7.400000    1.505934    1.334154    1.662951   -0.045052    0.035051    0.035633
    7.500000    2.360082    1.765061    2.520682    0.046096    0.004064   -0.112608
    7.600000    2.755335    2.340447    2.662396    0.049537    0.001467   -0.036168
    7.700000    2.080460    2.251808    3.103796    0.027242   -0.049789   -0.066271
    7.800000    2.720920    2.565799    2.837217   -0.029080    0.032846    0.036619
    7.900000    2.982957    2.797875    2.642423   -0.137409    0.049498   -0.214147
    8.000000    2.979379    2.448992    2.761602   -0.017041    0.024635   -0.124167
    8.100000    2.679077    2.361041    1.967374    0.057282    0.063501   -0.123302
    8.200000    1.672168    1.912541    1.906338    0.013707    0.030754    0.024775
    8.300000    1.661796    2.204880    2.046667    0.021535    0.014386    0.148764
    8.400000    2.173972    2.740020    1.785031    0.003359   -0.037409   -0.010156
    8.500000    1.608482    2.039012    1.307871    0.012429    0.003453    0.044493
    8.600000    1.134997    1.656712    1.307818    0.009312   -0.000035    0.021899
    8.700000    1.044287    1.135459    1.210991   -0.004268    0.003421   -0.078627
    8.800000    0.938278    0.939791    0.912427   -0.008027    0.023424   -0.028348
    8.900000    0.748824    0.806927    0.701404    0.006677    0.008142   -0.002440
    9.000000    0.838191    0.658518    0.632105    0.009560   -0.002492   -0.046979
    9.100000    0.978390    0.820023    0.798664    0.005745   -0.007088   -0.083631
    9.200000    1.032306    0.818138    0.940424   -0.001902    0.002056    0.044539
    9.300000    1.326470    1.188887    1.020744   -0.011917   -0.006467    0.049054
    9.400000    1.562627    1.938874    1.337776    0.023460   -0.026655   -0.044911
    9.500000    1.887972    1.872641    2.214182    0.011273   -0.013078   -0.155231
    9.600000    2.159011    2.271421    2.589190    0.002834    0.009861    0.100420
    9.700000    2.592363    2.692086    2.678205   -0.024996   -0.045595    0.125189
    9.800000    3.500268    2.946139    3.480385   -0.067549    0.008830    0.211455
    9.900000    3.581724    2.919513    3.464896   -0.011426    0.057152    0.033665
   10.000000    3.780770    2.996481    3.709821   -0.066169   -0.001522   -0.197962
   10.100000    3.078427    3.196398    3.364809    0.139224    0.010658   -0.151992
   10.200000    2.903598    3.089419    2.746641    0.015724    0.016396   -0.007615
   10.300000    2.859203    3.624275    2.734941    0.013708   -0.018358   -0.095158
   10.400000    2.684859    3.196137    2.908219   -0.019318   -0.039323   -0.080605
   10.500000    2.633473    2.925013    2.660764   -0.007673    0.024684    0.047042
   10.600000    2.932507    2.723894    2.594427    0.022390   -0.004068    0.037756
   10.700000    3.114415    2.543518    2.850908   -0.020572   -0.000794   -0.169338
   10.800000    3.038103    2.624289    2.712700    0.023418    0.021799    0.018370
   10.900000    3.011071    2.834299    3.433124    0.005951   -0.001673    0.171097
   11.000000    3.266250    3.062342    3.214405    0.006398    0.014802    0.214605
   11.100000    3.406347    3.107227    3.062527    0.009886    0.007944    0.163575
   11.200000    3.273753    3.072739    3.314198   -0.014089    0.001849    0.029608
   11.300000    3.277370    3.506058    3.422785    0.003069    0.042012   -0.110841
   11.400000    3.220062    3.847942    3.484620    0.008854   -0.012559   -0.125799
   11.500000    3.015685    3.743696    3.162376   -0.026575    0.020783   -0.114596
   11.600000    3.367079    3.686587    3.297640    0.024547    0.010783   -0.109379
   11.700000    3.445903    3.823156    2.985635    0.014587   -0.040233    0.198379
   11.800000    3.445458    3.606327    3.450871   -0.001659   -0.006942    0.175052
   11.900000    3.401394    3.501116    3.239690   -0.003789    0.033783   -0.000712
   12.000000    3.222285    3.255334    3.357180   -0.016999   -0.026667   -0.047027
   12.100000    3.190578    3.274526    3.460191    0.029105    0.056868    0.008804
   12.200000    3.238867    3.598724    3.566137    0.009571    0.021231    0.045483
   12.300000    3.330669    3.379768    3.554659    0.025633   -0.012947    0.021105
   12.400000    3.307231    3.035671    3.263240    0.000575    0.006501    0.085124
   12.500000    3.562937    3.125327    3.800208    0.021294    0.013467   -0.067940
   12.600000    3.664873    3.152716    3.650371   -0.010985    0.016220    0.178108
   12.700000    3.585955    3.348364    3.658700   -0.021604    0.004256    0.020418
   12.800000    3.374330    3.415952    3.258837   -0.016955    0.002771   -0.211601
   12.900000    3.450487    3.429191    3.405994   -0.001842   -0.001419   -0.015224
   13.000000    3.110085    3.609284    3.579735   -0.000740    0.001701   -0.032688
   13.100000    3.477747    3.716316    3.320945    0.011844    0.006332   -0.110776
   13.200000    3.071278    3.312061    3.000652   -0.014119   -0.003891   -0.003656
   13.300000    3.798568    3.783253    3.534186   -0.092869   -0.053312    0.070347
   13.500000    3.007028    3.251968    3.177361   -0.014803   -0.038467    0.113523
   14.000000    2.978731    2.530217    2.912134    0.015208   -0.033600    0.058836
   14.500000    2.320046    2.834777    2.856330   -0.008224   -0.029317   -0.167852
   15.000000    2.152280    2.124421    2.475531    0.005980    0.015141    0.111490
   15.500000    1.838992    1.825884    2.023196   -0.000096    0.013901   -0.027299
   16.000000    1.543832    1.490889    1.591013   -0.002579   -0.011379    0.022987
   16.500000    1.356571    1.277336    1.236431   -0.008735   -0.004186    0.017102
   17.000000    1.223489    1.060744    1.038202    0.012789    0.007975   -0.068413
   17.500000    1.142274    1.129482    0.901795   -0.003167    0.010179    0.019910
   18.000000    1.045022    1.036605    1.018919    0.007053    0.005061   -0.063930
   18.500000    0.846925    0.907369    0.892314    0.003840   -0.008995    0.016223
   19.000000    0.865592    0.811354    0.982447    0.002520   -0.001573   -0.003038
   19.500000    0.633297    0.811436    0.777957   -0.002820   -0.038854    0.008544
   20.000000    0.635587    0.552799    0.633557   -0.000835   -0.008190   -0.006046
   20.500000    0.541725    0.534593    0.537642    0.000613   -0.007931   -0.017795
   21.000000    0.475155    0.452994    0.433878   -0.000576   -0.002064   -0.008443
   21.500000    0.405939    0.397993    0.387225    0.000367   -0.002552    0.005974
   22.000000    0.341403    0.347548    0.354503    0.001363    0.001091    0.010823
   22.500000    0.284413    0.338153    0.285806   -0.002782    0.000205   -0.006480
   23.000000    0.254441    0.281964    0.260807   -0.001735    0.000925   -0.020911
   23.500000    0.234269    0.221063    0.239196   -0.002161    0.000882   -0.007735
   24.000000    0.201598    0.189153    0.213534   -0.000106    0.001857   -0.005855
```

Every transition under 30 eV was moved up by the 0.797 eV that brings the gap to HSE06's, with its dipole kept, and ε₁ was found again. That takes the mean static permittivity from 3.57 to 3.33, with principal values from 3.25 to 3.39.

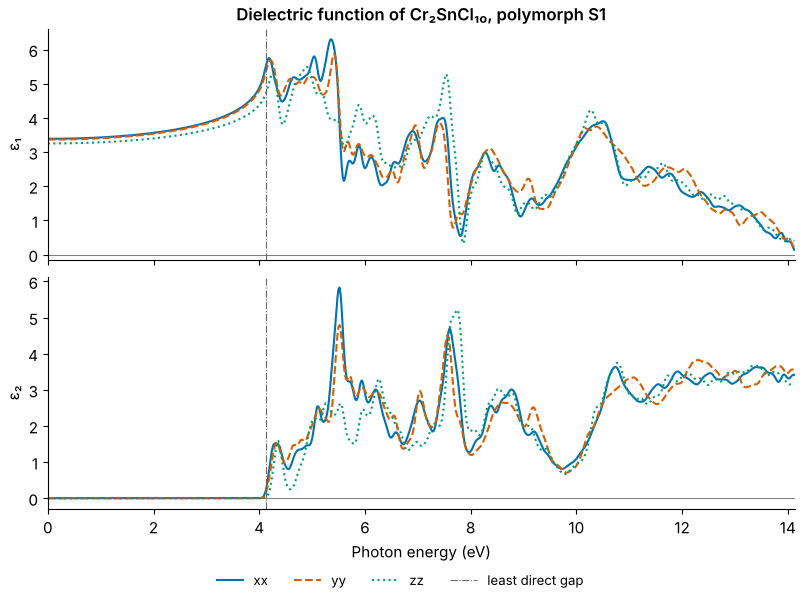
The real (top) and imaginary (bottom) diagonal parts of the dielectric tensor from independent transitions in r²SCAN+rVV10+U, moved up by 0.80 eV to HSE06's gap, smoothed by 0.05 eV.

The table gives the tensor that results, in the axes above, each value as a mean over 0.02 eV. The complex index is n + ik = √ε, the absorption coefficient is α = 4πk/λ, and the reflectance face on is |(√ε − 1)/(√ε + 1)|². In the table n, k and α are those of the mean of the tensor's diagonal, and R is the mean over its three principal polarisations.

| Energy (eV) | ε₁ xx | ε₁ yy | ε₁ zz | ε₁ xy | ε₁ xz | ε₁ yz | ε₂ xx | ε₂ yy | ε₂ zz | ε₂ xy | ε₂ xz | ε₂ yz | n | k | α (1/µm) | R (%) |
| --- | --- | --- | --- | --- | --- | --- | --- | --- | --- | --- | --- | --- | --- | --- | --- | --- |
| 0.0 | 3.39 | 3.36 | 3.25 | 0.00 | 0.00 | 0.00 | 0.00 | 0.00 | 0.00 | 0.00 | 0.00 | 0.00 | 1.826 | 0.000 | 0.00 | 8.5 |
| 0.5 | 3.40 | 3.37 | 3.26 | 0.00 | 0.00 | 0.00 | 0.00 | 0.00 | 0.00 | 0.00 | 0.00 | 0.00 | 1.829 | 0.000 | 0.00 | 8.6 |
| 1.0 | 3.43 | 3.40 | 3.28 | 0.00 | 0.00 | 0.00 | 0.00 | 0.00 | 0.00 | 0.00 | 0.00 | 0.00 | 1.836 | 0.000 | 0.00 | 8.7 |
| 1.5 | 3.48 | 3.46 | 3.33 | 0.00 | 0.00 | 0.00 | 0.00 | 0.00 | 0.00 | 0.00 | 0.00 | 0.00 | 1.850 | 0.000 | 0.00 | 8.9 |
| 2.0 | 3.56 | 3.54 | 3.40 | 0.00 | 0.00 | 0.00 | 0.00 | 0.00 | 0.00 | 0.00 | 0.00 | 0.00 | 1.870 | 0.000 | 0.00 | 9.2 |
| 2.5 | 3.68 | 3.65 | 3.50 | 0.00 | 0.00 | 0.00 | 0.00 | 0.00 | 0.00 | 0.00 | 0.00 | 0.00 | 1.900 | 0.000 | 0.00 | 9.6 |
| 3.0 | 3.86 | 3.83 | 3.64 | 0.00 | 0.00 | 0.00 | 0.00 | 0.00 | 0.00 | 0.00 | 0.00 | 0.00 | 1.944 | 0.000 | 0.00 | 10.3 |
| 3.2 | 3.96 | 3.93 | 3.72 | 0.00 | 0.00 | 0.00 | 0.00 | 0.00 | 0.00 | 0.00 | 0.00 | 0.00 | 1.968 | 0.000 | 0.00 | 10.6 |
| 3.3 | 4.02 | 3.99 | 3.77 | 0.00 | 0.00 | 0.00 | 0.00 | 0.00 | 0.00 | 0.00 | 0.00 | 0.00 | 1.981 | 0.000 | 0.00 | 10.8 |
| 3.4 | 4.09 | 4.05 | 3.82 | 0.00 | 0.00 | 0.00 | 0.00 | 0.00 | 0.00 | 0.00 | 0.00 | 0.00 | 1.996 | 0.000 | 0.00 | 11.1 |
| 3.5 | 4.16 | 4.12 | 3.88 | 0.00 | 0.00 | 0.00 | 0.00 | 0.00 | 0.00 | 0.00 | 0.00 | 0.00 | 2.013 | 0.000 | 0.00 | 11.3 |
| 3.6 | 4.25 | 4.21 | 3.94 | 0.00 | 0.00 | 0.00 | 0.00 | 0.00 | 0.00 | 0.00 | 0.00 | 0.00 | 2.033 | 0.000 | 0.00 | 11.6 |
| 3.7 | 4.35 | 4.30 | 4.02 | 0.00 | 0.00 | 0.00 | 0.00 | 0.00 | 0.00 | 0.00 | 0.00 | 0.00 | 2.055 | 0.000 | 0.00 | 11.9 |
| 3.8 | 4.47 | 4.42 | 4.11 | 0.00 | 0.00 | 0.00 | 0.00 | 0.00 | 0.00 | 0.00 | 0.00 | 0.00 | 2.082 | 0.000 | 0.00 | 12.3 |
| 3.9 | 4.63 | 4.57 | 4.22 | 0.00 | 0.00 | 0.00 | 0.00 | 0.00 | 0.00 | 0.00 | 0.00 | 0.00 | 2.115 | 0.000 | 0.00 | 12.8 |
| 4.0 | 4.85 | 4.78 | 4.37 | 0.00 | 0.00 | 0.00 | 0.00 | 0.00 | 0.00 | 0.00 | 0.00 | 0.00 | 2.160 | 0.000 | 0.00 | 13.5 |
| 4.1 | 5.27 | 5.14 | 4.59 | 0.00 | -0.02 | 0.00 | 0.00 | 0.00 | 0.00 | 0.00 | 0.00 | 0.00 | 2.236 | 0.000 | 0.00 | 14.6 |
| 4.2 | 6.10 | 5.85 | 5.07 | 0.01 | -0.23 | 0.00 | 0.77 | 0.47 | 0.05 | 0.00 | -0.04 | 0.00 | 2.383 | 0.090 | 3.84 | 16.8 |
| 4.3 | 4.48 | 5.42 | 5.24 | 0.02 | 0.28 | 0.02 | 1.15 | 1.56 | 1.21 | 0.01 | -0.22 | -0.05 | 2.265 | 0.288 | 12.54 | 15.7 |
| 4.4 | 3.93 | 4.34 | 3.36 | -0.03 | 0.20 | -0.05 | 1.49 | 1.38 | 1.62 | 0.01 | -0.13 | -0.08 | 2.005 | 0.374 | 16.67 | 12.6 |
| 4.5 | 4.50 | 4.85 | 3.90 | 0.01 | -0.07 | 0.00 | 0.89 | 0.82 | 0.24 | 0.00 | 0.04 | -0.01 | 2.108 | 0.154 | 7.03 | 12.9 |
| 4.6 | 5.31 | 5.49 | 4.57 | -0.01 | 0.11 | 0.00 | 0.91 | 1.15 | 0.17 | -0.04 | 0.09 | 0.00 | 2.269 | 0.163 | 7.61 | 15.3 |
| 4.7 | 5.20 | 4.93 | 5.20 | 0.00 | 0.12 | 0.00 | 1.55 | 1.42 | 0.55 | -0.02 | 0.09 | -0.01 | 2.276 | 0.258 | 12.30 | 15.8 |
| 4.8 | 5.08 | 4.84 | 5.31 | -0.02 | 0.05 | 0.00 | 1.36 | 1.99 | 1.01 | -0.06 | 0.18 | -0.06 | 2.275 | 0.320 | 15.55 | 16.1 |
| 4.9 | 5.28 | 5.51 | 5.75 | -0.01 | 0.18 | -0.02 | 1.64 | 1.50 | 1.62 | 0.04 | 0.18 | 0.05 | 2.372 | 0.334 | 16.61 | 17.4 |
| 5.0 | 5.71 | 5.15 | 5.02 | 0.00 | -0.44 | -0.02 | 1.53 | 2.21 | 2.48 | -0.03 | 0.46 | 0.00 | 2.342 | 0.443 | 22.46 | 17.8 |
| 5.1 | 5.86 | 5.29 | 4.57 | 0.01 | -0.05 | -0.01 | 3.48 | 2.51 | 2.22 | -0.03 | -0.24 | 0.02 | 2.362 | 0.580 | 29.99 | 18.7 |
| 5.2 | 5.64 | 4.60 | 5.19 | 0.04 | -0.39 | 0.06 | 1.84 | 2.18 | 2.13 | -0.05 | -0.01 | 0.02 | 2.311 | 0.444 | 23.41 | 17.2 |
| 5.3 | 6.04 | 4.53 | 3.79 | 0.00 | 0.18 | 0.00 | 1.94 | 1.93 | 2.48 | -0.01 | 0.36 | -0.04 | 2.238 | 0.473 | 25.41 | 16.5 |
| 5.4 | 6.10 | 6.24 | 3.85 | 0.01 | -0.52 | 0.02 | 3.90 | 2.32 | 2.37 | 0.01 | 0.24 | 0.01 | 2.398 | 0.597 | 32.69 | 19.4 |
| 5.5 | 5.50 | 5.27 | 4.23 | 0.05 | -0.08 | -0.02 | 6.36 | 5.18 | 2.30 | 0.00 | -0.73 | 0.07 | 2.429 | 0.950 | 52.96 | 22.9 |
| 5.6 | 1.82 | 2.64 | 2.68 | -0.01 | -0.03 | -0.01 | 3.75 | 3.40 | 2.45 | 0.01 | -0.32 | 0.02 | 1.786 | 0.897 | 50.89 | 16.8 |
| 5.7 | 3.41 | 3.62 | 3.73 | -0.05 | 0.24 | -0.02 | 3.30 | 4.23 | 1.71 | -0.03 | 0.37 | -0.04 | 2.039 | 0.756 | 43.66 | 17.0 |
| 5.8 | 2.51 | 2.89 | 3.87 | 0.00 | -0.07 | 0.01 | 2.67 | 2.51 | 1.33 | 0.12 | -0.05 | 0.05 | 1.852 | 0.585 | 34.40 | 13.3 |
| 5.9 | 3.81 | 3.44 | 4.74 | 0.02 | -0.03 | 0.00 | 2.91 | 2.88 | 2.19 | -0.01 | -0.22 | 0.04 | 2.098 | 0.634 | 37.92 | 16.3 |
| 6.0 | 2.46 | 3.18 | 3.53 | -0.05 | 0.49 | -0.04 | 2.41 | 2.90 | 2.19 | -0.04 | 0.14 | -0.02 | 1.871 | 0.668 | 40.64 | 14.0 |
| 6.1 | 2.97 | 3.11 | 4.16 | 0.03 | -0.02 | -0.03 | 2.62 | 2.71 | 2.06 | 0.01 | 0.05 | -0.06 | 1.952 | 0.630 | 38.95 | 14.6 |
| 6.2 | 2.73 | 2.65 | 4.24 | 0.04 | 0.25 | 0.02 | 3.24 | 3.07 | 2.92 | -0.02 | 0.00 | -0.01 | 1.956 | 0.787 | 49.45 | 16.7 |
| 6.3 | 1.74 | 2.00 | 2.52 | 0.00 | -0.04 | 0.05 | 2.61 | 3.49 | 3.15 | 0.16 | 0.57 | 0.09 | 1.705 | 0.905 | 57.77 | 16.1 |
| 6.4 | 1.93 | 2.09 | 2.80 | -0.03 | -0.35 | 0.00 | 2.50 | 3.11 | 2.92 | -0.04 | 0.34 | -0.03 | 1.720 | 0.827 | 53.62 | 15.0 |
| 6.5 | 2.54 | 2.52 | 2.45 | 0.03 | -0.15 | 0.00 | 1.43 | 1.84 | 2.08 | 0.00 | -0.01 | 0.00 | 1.669 | 0.534 | 35.17 | 9.9 |
| 6.6 | 2.62 | 1.67 | 2.57 | 0.01 | -0.01 | 0.00 | 1.97 | 1.96 | 1.74 | -0.01 | -0.08 | 0.02 | 1.621 | 0.583 | 38.97 | 10.3 |
| 6.7 | 2.88 | 2.69 | 2.46 | -0.03 | -0.11 | -0.05 | 1.33 | 1.12 | 1.79 | 0.02 | 0.07 | -0.04 | 1.689 | 0.418 | 28.36 | 8.9 |
| 6.8 | 3.61 | 3.37 | 3.06 | -0.02 | -0.04 | 0.01 | 1.66 | 1.51 | 1.21 | -0.04 | -0.10 | -0.01 | 1.870 | 0.390 | 26.89 | 10.8 |
| 6.9 | 3.74 | 3.54 | 3.24 | 0.01 | -0.11 | 0.00 | 1.97 | 1.46 | 1.46 | 0.00 | 0.03 | 0.02 | 1.921 | 0.424 | 29.66 | 11.8 |
| 7.0 | 3.21 | 3.91 | 3.18 | -0.03 | -0.15 | 0.02 | 2.81 | 2.90 | 1.65 | 0.04 | 0.10 | 0.01 | 1.956 | 0.627 | 44.48 | 14.3 |
| 7.1 | 2.44 | 2.18 | 3.80 | -0.01 | 0.14 | 0.00 | 2.53 | 2.46 | 1.38 | -0.01 | -0.09 | -0.01 | 1.779 | 0.597 | 42.94 | 12.8 |
| 7.2 | 2.96 | 2.83 | 4.11 | -0.01 | -0.18 | -0.01 | 2.16 | 1.90 | 1.44 | -0.03 | -0.16 | -0.06 | 1.881 | 0.488 | 35.59 | 12.1 |
| 7.3 | 3.38 | 2.91 | 3.75 | -0.01 | 0.01 | -0.06 | 1.59 | 1.91 | 2.03 | 0.00 | -0.08 | 0.05 | 1.892 | 0.486 | 35.99 | 12.0 |
| 7.4 | 4.06 | 3.98 | 4.12 | 0.00 | 0.23 | 0.01 | 3.02 | 3.43 | 1.87 | 0.12 | -0.33 | -0.02 | 2.117 | 0.654 | 49.09 | 16.7 |
| 7.5 | 4.30 | 4.12 | 5.08 | -0.03 | 0.32 | 0.00 | 3.29 | 3.71 | 2.39 | -0.02 | -0.12 | -0.08 | 2.234 | 0.700 | 53.24 | 18.6 |
| 7.6 | 2.53 | 1.19 | 5.41 | 0.05 | -0.30 | 0.14 | 5.99 | 4.76 | 5.87 | -0.07 | 0.41 | 0.00 | 2.164 | 1.280 | 98.59 | 26.8 |
| 7.7 | 1.06 | 0.77 | 3.45 | -0.06 | 0.02 | 0.03 | 3.84 | 2.24 | 4.88 | 0.00 | -0.24 | 0.05 | 1.705 | 1.072 | 83.63 | 20.0 |
| 7.8 | 0.33 | 1.28 | 0.89 | 0.05 | -0.07 | -0.15 | 2.84 | 2.44 | 5.62 | -0.10 | 0.00 | 0.04 | 1.510 | 1.203 | 95.11 | 21.5 |
| 7.9 | 1.31 | 1.47 | 0.61 | -0.03 | 0.12 | 0.04 | 1.24 | 1.20 | 1.85 | 0.02 | -0.01 | 0.03 | 1.215 | 0.588 | 47.08 | 8.2 |
| 8.0 | 2.01 | 1.93 | 1.60 | 0.00 | 0.10 | 0.00 | 1.06 | 1.03 | 1.57 | -0.01 | 0.19 | 0.00 | 1.424 | 0.428 | 34.71 | 6.2 |
| 8.1 | 2.36 | 2.42 | 1.89 | -0.02 | -0.01 | 0.00 | 1.58 | 1.22 | 1.82 | -0.02 | 0.23 | -0.01 | 1.569 | 0.491 | 40.27 | 8.4 |
| 8.2 | 2.67 | 2.69 | 2.69 | 0.02 | -0.20 | -0.05 | 1.54 | 1.34 | 1.68 | -0.04 | 0.05 | 0.00 | 1.698 | 0.448 | 37.20 | 9.2 |
| 8.3 | 2.94 | 2.95 | 3.09 | 0.06 | -0.01 | -0.01 | 2.37 | 1.79 | 2.57 | 0.04 | -0.11 | 0.00 | 1.835 | 0.610 | 51.33 | 12.7 |
| 8.4 | 2.48 | 3.21 | 2.60 | 0.00 | -0.16 | 0.00 | 2.75 | 2.38 | 2.65 | 0.03 | -0.03 | 0.00 | 1.809 | 0.717 | 61.08 | 14.1 |
| 8.5 | 2.66 | 2.77 | 2.58 | -0.04 | -0.03 | -0.01 | 2.12 | 2.39 | 3.17 | 0.03 | -0.05 | -0.05 | 1.785 | 0.717 | 61.81 | 13.7 |
| 8.6 | 2.32 | 2.30 | 2.03 | -0.01 | 0.02 | 0.02 | 2.79 | 2.60 | 2.83 | -0.02 | 0.03 | 0.04 | 1.694 | 0.808 | 70.41 | 14.4 |
| 8.7 | 2.39 | 2.25 | 1.93 | -0.01 | -0.04 | 0.02 | 2.93 | 2.71 | 2.65 | -0.09 | -0.17 | 0.04 | 1.690 | 0.817 | 72.08 | 14.5 |
| 8.8 | 1.63 | 1.95 | 1.77 | 0.05 | -0.05 | 0.04 | 3.00 | 2.47 | 2.92 | -0.03 | -0.11 | 0.03 | 1.597 | 0.876 | 78.11 | 15.0 |
| 8.9 | 1.07 | 1.73 | 1.05 | 0.03 | 0.15 | 0.01 | 2.67 | 2.31 | 2.00 | 0.06 | -0.08 | 0.05 | 1.403 | 0.829 | 74.77 | 13.3 |
| 9.0 | 1.20 | 1.90 | 1.44 | -0.01 | 0.11 | -0.03 | 1.69 | 1.91 | 1.93 | 0.01 | 0.03 | 0.03 | 1.396 | 0.660 | 60.25 | 9.8 |
| 9.1 | 1.56 | 2.33 | 1.53 | -0.02 | 0.06 | -0.04 | 1.67 | 2.21 | 2.04 | 0.02 | 0.14 | 0.01 | 1.497 | 0.659 | 60.76 | 10.3 |
| 9.2 | 1.73 | 1.69 | 1.18 | -0.02 | -0.06 | 0.03 | 2.20 | 2.75 | 1.78 | -0.01 | -0.03 | -0.04 | 1.458 | 0.769 | 71.70 | 12.1 |
| 9.3 | 1.50 | 1.25 | 1.56 | 0.00 | -0.08 | 0.01 | 1.62 | 2.02 | 1.35 | 0.01 | 0.02 | 0.00 | 1.348 | 0.617 | 58.20 | 8.6 |
| 9.4 | 1.52 | 1.28 | 1.82 | 0.00 | -0.01 | -0.03 | 1.13 | 1.63 | 1.31 | 0.01 | 0.03 | 0.00 | 1.341 | 0.505 | 48.15 | 6.7 |
| 9.5 | 1.56 | 1.40 | 1.51 | -0.01 | 0.01 | 0.00 | 1.03 | 1.12 | 1.19 | -0.01 | -0.08 | 0.00 | 1.294 | 0.430 | 41.39 | 5.0 |
| 9.6 | 1.99 | 1.88 | 1.92 | 0.02 | -0.01 | -0.02 | 0.96 | 0.96 | 0.93 | 0.01 | -0.03 | 0.02 | 1.428 | 0.332 | 32.28 | 4.9 |
| 9.7 | 2.31 | 2.11 | 2.18 | 0.00 | -0.02 | 0.00 | 0.76 | 0.82 | 0.71 | 0.00 | 0.00 | 0.01 | 1.505 | 0.254 | 24.99 | 5.0 |
| 9.8 | 2.67 | 2.43 | 2.62 | 0.00 | -0.02 | -0.01 | 0.84 | 0.66 | 0.63 | 0.01 | -0.05 | 0.00 | 1.619 | 0.219 | 21.80 | 6.3 |
| 9.9 | 2.88 | 2.85 | 2.99 | -0.01 | 0.06 | -0.01 | 0.97 | 0.81 | 0.81 | 0.00 | -0.08 | -0.01 | 1.724 | 0.251 | 25.18 | 7.9 |
| 10.0 | 3.18 | 3.26 | 3.21 | 0.00 | 0.05 | 0.00 | 1.04 | 0.84 | 0.94 | 0.00 | 0.04 | 0.00 | 1.812 | 0.259 | 26.23 | 9.1 |
| 10.1 | 3.36 | 3.57 | 3.49 | 0.00 | -0.01 | -0.02 | 1.32 | 1.20 | 1.02 | -0.01 | 0.05 | -0.01 | 1.890 | 0.313 | 32.01 | 10.5 |
| 10.2 | 3.61 | 3.75 | 4.05 | 0.03 | -0.09 | 0.00 | 1.55 | 1.88 | 1.36 | 0.01 | -0.05 | -0.02 | 1.990 | 0.400 | 41.37 | 12.6 |
| 10.3 | 3.82 | 3.65 | 4.39 | -0.02 | 0.06 | 0.01 | 1.89 | 1.88 | 2.23 | 0.01 | -0.15 | -0.01 | 2.048 | 0.489 | 51.01 | 14.0 |
| 10.4 | 3.87 | 3.82 | 3.77 | -0.01 | 0.17 | 0.02 | 2.19 | 2.31 | 2.57 | 0.00 | 0.11 | 0.01 | 2.038 | 0.578 | 60.93 | 14.8 |
| 10.5 | 3.99 | 3.61 | 3.97 | -0.02 | 0.05 | 0.02 | 2.62 | 2.69 | 2.70 | -0.03 | 0.13 | -0.04 | 2.067 | 0.646 | 68.75 | 15.8 |
| 10.6 | 3.77 | 3.37 | 3.69 | -0.01 | -0.05 | 0.01 | 3.42 | 2.89 | 3.43 | -0.04 | 0.18 | 0.01 | 2.058 | 0.790 | 84.84 | 17.5 |
| 10.7 | 3.15 | 3.30 | 3.36 | -0.01 | -0.17 | 0.05 | 3.59 | 2.94 | 3.49 | -0.01 | 0.05 | 0.05 | 1.993 | 0.837 | 90.83 | 17.5 |
| 10.8 | 2.33 | 3.09 | 2.57 | 0.09 | -0.18 | -0.04 | 3.70 | 3.02 | 3.74 | -0.06 | -0.20 | 0.00 | 1.878 | 0.929 | 101.65 | 18.0 |
| 10.9 | 2.30 | 2.94 | 2.02 | 0.02 | 0.09 | 0.01 | 3.11 | 3.19 | 3.36 | 0.13 | -0.14 | 0.00 | 1.796 | 0.896 | 99.03 | 16.8 |
| 11.0 | 2.22 | 2.60 | 2.19 | -0.05 | 0.04 | -0.04 | 2.91 | 3.14 | 2.75 | 0.01 | -0.01 | 0.00 | 1.744 | 0.841 | 93.77 | 15.3 |
| 11.1 | 2.18 | 2.34 | 2.07 | -0.03 | 0.03 | 0.00 | 2.85 | 3.56 | 2.72 | 0.01 | -0.09 | -0.01 | 1.724 | 0.882 | 99.22 | 15.8 |
| 11.2 | 2.40 | 2.20 | 2.35 | -0.01 | 0.16 | -0.01 | 2.68 | 3.21 | 2.90 | -0.03 | -0.07 | -0.03 | 1.739 | 0.842 | 95.58 | 15.3 |
| 11.3 | 2.49 | 1.98 | 2.18 | 0.03 | 0.04 | 0.01 | 2.63 | 2.90 | 2.65 | 0.00 | 0.05 | 0.02 | 1.693 | 0.806 | 92.29 | 14.4 |
| 11.4 | 2.57 | 2.12 | 2.63 | -0.04 | -0.09 | -0.01 | 2.95 | 2.74 | 2.63 | 0.02 | 0.03 | 0.00 | 1.751 | 0.791 | 91.43 | 14.6 |
| 11.5 | 2.47 | 2.20 | 2.49 | 0.00 | -0.02 | 0.01 | 3.13 | 2.57 | 2.85 | -0.02 | -0.17 | 0.00 | 1.747 | 0.815 | 94.97 | 14.9 |
| 11.6 | 2.17 | 2.45 | 2.66 | 0.03 | 0.24 | 0.00 | 3.11 | 2.65 | 2.75 | 0.02 | 0.02 | 0.01 | 1.755 | 0.808 | 94.99 | 14.9 |
| 11.7 | 2.40 | 2.60 | 2.58 | -0.01 | 0.17 | 0.01 | 3.07 | 2.87 | 3.47 | 0.02 | 0.19 | 0.00 | 1.811 | 0.866 | 102.72 | 16.3 |
| 11.8 | 2.37 | 2.57 | 2.16 | -0.01 | -0.04 | -0.01 | 3.28 | 3.06 | 3.22 | 0.01 | 0.20 | 0.01 | 1.780 | 0.896 | 107.18 | 16.6 |
| 11.9 | 2.06 | 2.41 | 2.21 | -0.01 | -0.17 | 0.00 | 3.46 | 3.12 | 3.10 | 0.01 | 0.16 | 0.00 | 1.752 | 0.920 | 110.95 | 16.8 |
| 12.0 | 1.80 | 2.47 | 2.07 | 0.01 | -0.17 | 0.03 | 3.29 | 3.08 | 3.29 | -0.01 | 0.02 | 0.01 | 1.727 | 0.932 | 113.34 | 16.9 |
| 12.1 | 1.72 | 2.36 | 1.96 | -0.02 | -0.08 | -0.02 | 3.30 | 3.52 | 3.43 | 0.01 | -0.10 | 0.03 | 1.729 | 0.988 | 121.15 | 18.0 |
| 12.2 | 1.67 | 2.28 | 1.70 | 0.00 | -0.08 | -0.01 | 3.22 | 3.85 | 3.48 | 0.00 | -0.13 | -0.01 | 1.713 | 1.026 | 126.84 | 18.6 |
| 12.3 | 1.82 | 1.92 | 1.88 | 0.02 | 0.06 | -0.01 | 3.04 | 3.75 | 3.20 | -0.02 | -0.11 | 0.02 | 1.687 | 0.987 | 123.08 | 17.6 |
| 12.4 | 1.88 | 1.63 | 1.60 | -0.01 | 0.18 | -0.01 | 3.40 | 3.70 | 3.27 | 0.00 | -0.10 | 0.01 | 1.667 | 1.036 | 130.27 | 18.6 |
| 12.5 | 1.67 | 1.46 | 1.71 | -0.01 | 0.14 | 0.01 | 3.45 | 3.84 | 3.00 | 0.02 | 0.20 | -0.03 | 1.643 | 1.044 | 132.22 | 18.6 |
| 12.6 | 1.26 | 1.35 | 1.73 | 0.01 | -0.15 | -0.01 | 3.41 | 3.60 | 3.44 | 0.00 | 0.16 | -0.01 | 1.615 | 1.078 | 137.71 | 19.3 |
| 12.7 | 1.44 | 1.17 | 1.60 | -0.01 | -0.11 | 0.00 | 3.38 | 3.49 | 3.23 | 0.00 | 0.01 | 0.02 | 1.589 | 1.059 | 136.34 | 18.8 |
| 12.8 | 1.43 | 1.44 | 1.85 | 0.00 | 0.01 | 0.02 | 3.24 | 3.29 | 3.35 | -0.02 | -0.04 | -0.02 | 1.616 | 1.018 | 132.12 | 18.0 |
| 12.9 | 1.22 | 1.20 | 1.44 | 0.01 | 0.03 | 0.00 | 3.16 | 3.29 | 3.44 | 0.01 | 0.01 | 0.05 | 1.553 | 1.062 | 138.80 | 18.8 |
| 13.0 | 1.44 | 1.16 | 1.53 | 0.02 | -0.07 | -0.01 | 3.26 | 3.62 | 3.58 | 0.01 | 0.04 | 0.02 | 1.601 | 1.089 | 143.46 | 19.5 |
| 13.1 | 1.54 | 0.75 | 1.42 | 0.00 | -0.01 | -0.02 | 3.34 | 3.36 | 3.58 | 0.02 | 0.02 | -0.02 | 1.562 | 1.097 | 145.69 | 19.7 |
| 13.2 | 1.28 | 1.06 | 1.21 | -0.01 | -0.05 | 0.01 | 3.32 | 3.02 | 3.28 | 0.00 | 0.06 | 0.01 | 1.516 | 1.057 | 141.36 | 18.6 |
| 13.3 | 1.22 | 1.12 | 1.18 | 0.00 | -0.04 | 0.00 | 3.57 | 3.12 | 3.77 | 0.01 | -0.08 | 0.01 | 1.558 | 1.119 | 150.80 | 20.0 |
| 13.4 | 1.03 | 1.09 | 1.03 | 0.01 | -0.04 | -0.02 | 3.66 | 3.14 | 3.67 | -0.02 | 0.16 | 0.01 | 1.532 | 1.139 | 154.67 | 20.5 |
| 13.5 | 0.95 | 1.35 | 0.72 | 0.04 | -0.16 | 0.01 | 3.63 | 3.39 | 3.66 | -0.01 | 0.01 | 0.01 | 1.534 | 1.160 | 158.65 | 21.1 |
| 13.6 | 0.61 | 1.13 | 0.78 | 0.01 | -0.06 | -0.01 | 3.37 | 3.42 | 3.28 | -0.01 | -0.20 | 0.00 | 1.466 | 1.144 | 157.73 | 20.7 |
| 13.7 | 0.62 | 1.02 | 0.79 | -0.01 | 0.06 | 0.01 | 3.46 | 3.47 | 3.44 | 0.00 | -0.02 | 0.00 | 1.476 | 1.170 | 162.46 | 21.3 |
| 13.8 | 0.37 | 0.71 | 0.50 | -0.01 | 0.01 | -0.01 | 3.12 | 3.64 | 3.58 | 0.00 | -0.04 | 0.00 | 1.415 | 1.217 | 170.20 | 22.6 |
| 13.9 | 0.78 | 0.46 | 0.43 | 0.00 | 0.03 | -0.03 | 3.50 | 3.73 | 3.30 | 0.01 | -0.12 | -0.01 | 1.434 | 1.224 | 172.49 | 22.7 |
| 14.0 | 0.34 | 0.56 | 0.34 | 0.01 | 0.10 | 0.01 | 3.09 | 3.33 | 3.00 | -0.01 | 0.00 | 0.00 | 1.338 | 1.173 | 166.48 | 21.8 |
| 14.1 | 0.16 | 0.15 | 0.42 | -0.01 | 0.01 | 0.01 | 3.68 | 3.69 | 3.40 | -0.07 | 0.05 | -0.04 | 1.386 | 1.295 | 185.08 | 24.8 |
| 14.5 | 0.08 | 0.20 | 0.42 | -0.03 | -0.09 | -0.01 | 3.15 | 3.15 | 3.13 | -0.01 | -0.01 | 0.01 | 1.301 | 1.208 | 177.53 | 23.0 |
| 15.0 | -0.28 | -0.24 | -0.19 | -0.01 | -0.04 | -0.01 | 2.79 | 2.97 | 3.22 | 0.01 | -0.15 | -0.02 | 1.176 | 1.274 | 193.64 | 26.0 |
| 15.5 | -0.60 | -0.60 | -0.55 | 0.00 | 0.09 | 0.01 | 2.32 | 2.60 | 2.34 | -0.01 | 0.04 | 0.01 | 0.977 | 1.240 | 194.74 | 28.3 |
| 16.0 | -0.34 | -0.38 | -0.45 | -0.01 | 0.03 | 0.00 | 2.23 | 2.11 | 2.28 | -0.01 | 0.04 | 0.01 | 0.961 | 1.147 | 186.06 | 25.5 |
| 16.5 | -0.57 | -0.53 | -0.82 | 0.00 | -0.03 | -0.01 | 1.70 | 2.02 | 1.79 | 0.00 | -0.01 | -0.01 | 0.808 | 1.136 | 190.04 | 29.3 |
| 17.0 | -0.41 | -0.55 | -0.67 | 0.01 | 0.01 | 0.00 | 1.56 | 1.41 | 1.42 | -0.01 | -0.06 | 0.00 | 0.714 | 1.025 | 176.69 | 28.5 |
| 17.5 | -0.33 | -0.48 | -0.55 | 0.00 | -0.01 | -0.01 | 1.39 | 1.22 | 1.21 | 0.02 | 0.01 | -0.01 | 0.670 | 0.949 | 168.33 | 27.6 |
| 18.0 | -0.36 | -0.33 | -0.44 | 0.00 | 0.05 | 0.01 | 1.26 | 1.07 | 1.01 | 0.01 | 0.02 | 0.01 | 0.631 | 0.881 | 160.81 | 26.7 |
| 18.5 | -0.36 | -0.28 | -0.14 | 0.00 | -0.03 | 0.01 | 1.09 | 1.05 | 0.88 | -0.01 | 0.06 | -0.01 | 0.624 | 0.807 | 151.32 | 24.0 |
| 19.0 | -0.32 | -0.28 | -0.06 | 0.01 | 0.02 | 0.01 | 0.87 | 0.91 | 0.94 | 0.01 | -0.03 | 0.00 | 0.598 | 0.760 | 146.27 | 23.8 |
| 19.5 | -0.24 | -0.24 | -0.16 | 0.01 | 0.03 | 0.00 | 0.84 | 0.89 | 0.92 | 0.01 | 0.01 | -0.01 | 0.590 | 0.750 | 148.21 | 23.7 |
| 20.0 | -0.32 | -0.16 | -0.22 | 0.00 | 0.02 | 0.00 | 0.72 | 0.78 | 0.89 | 0.00 | 0.02 | 0.00 | 0.546 | 0.730 | 147.99 | 25.6 |
| 20.5 | -0.16 | -0.19 | -0.20 | 0.01 | -0.02 | 0.00 | 0.58 | 0.69 | 0.70 | 0.00 | -0.02 | 0.00 | 0.500 | 0.657 | 136.60 | 25.5 |
| 21.0 | -0.17 | -0.12 | -0.18 | 0.00 | 0.01 | 0.00 | 0.57 | 0.52 | 0.58 | 0.00 | 0.01 | -0.01 | 0.461 | 0.605 | 128.75 | 26.3 |
| 21.5 | -0.09 | -0.06 | -0.14 | 0.00 | 0.00 | 0.00 | 0.51 | 0.52 | 0.49 | 0.00 | -0.02 | 0.00 | 0.459 | 0.553 | 120.50 | 24.6 |
| 22.0 | -0.02 | -0.02 | 0.00 | 0.00 | 0.00 | 0.00 | 0.42 | 0.45 | 0.39 | -0.01 | 0.00 | 0.00 | 0.449 | 0.465 | 103.61 | 22.5 |
| 22.5 | -0.01 | 0.01 | 0.00 | 0.00 | 0.01 | 0.00 | 0.39 | 0.42 | 0.39 | 0.00 | 0.00 | 0.00 | 0.446 | 0.445 | 101.39 | 22.0 |
| 23.0 | 0.04 | 0.04 | 0.04 | 0.00 | -0.01 | 0.00 | 0.32 | 0.35 | 0.31 | 0.00 | 0.01 | 0.00 | 0.431 | 0.378 | 88.20 | 21.3 |
| 23.5 | 0.11 | 0.09 | 0.11 | 0.00 | -0.01 | 0.00 | 0.29 | 0.33 | 0.26 | 0.00 | -0.01 | 0.00 | 0.456 | 0.322 | 76.71 | 18.0 |
| 24.0 | 0.16 | 0.10 | 0.16 | 0.00 | 0.01 | 0.00 | 0.25 | 0.26 | 0.24 | 0.00 | 0.01 | 0.00 | 0.463 | 0.273 | 66.31 | 16.5 |
| 24.5 | 0.20 | 0.20 | 0.22 | 0.00 | 0.01 | 0.00 | 0.21 | 0.20 | 0.22 | 0.00 | 0.00 | 0.00 | 0.503 | 0.211 | 52.30 | 12.7 |
| 25.0 | 0.26 | 0.24 | 0.28 | 0.00 | 0.00 | 0.00 | 0.19 | 0.18 | 0.21 | 0.00 | 0.00 | 0.00 | 0.539 | 0.180 | 45.69 | 10.2 |

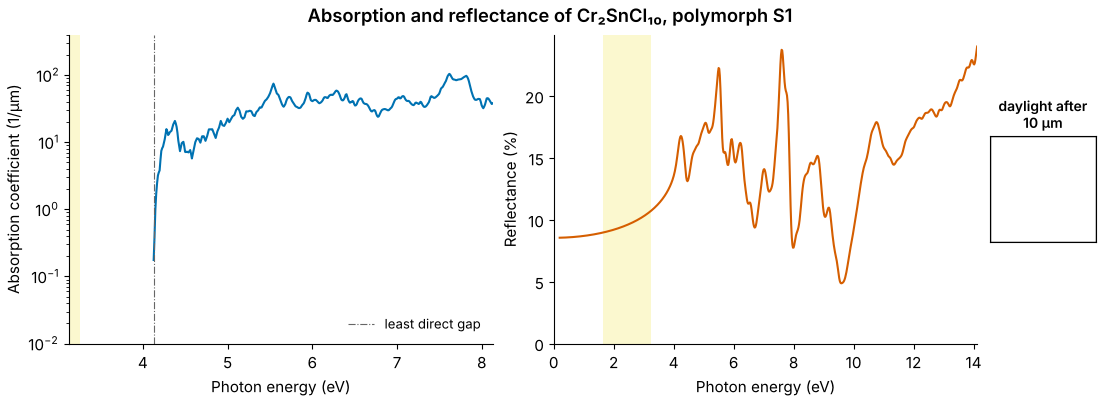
The absorption coefficient of the mean permittivity (left), and the reflectance face on as a mean over polarisations, smoothed by 0.05 eV (middle), moved up by 0.80 eV to HSE06's gap. Yellow marks the visible range. The square is the colour of daylight after 10 µm of the crystal, with no loss to reflection.

Daylight that has passed 10 µm of the crystal has the CIELAB coordinates L* 100, a* 0, b* 0, which is colourless. With no shift it has L* 100, a* 0, b* 0, which is colourless. Daylight and the eye are the CIE's standards, D65 and the observer of 1931. Excitons, which are left out, absorb below the gap, and so could colour it.

These are the most prominent peaks of the mean ε₂ between bands below 14 eV, after smoothing by 0.1 eV. The shares are those of the transitions within 0.25 eV of each, by the shells on which they start and end.

| Energy (eV) | ε₂ | Largest shares |
| --- | --- | --- |
| 4.36 | 1.22 | Cl p → Cr d 51%, Cr d → Cr d 28% and Cl p → Cl p 11% |
| 5.52 | 3.71 | Cl p → Cr d 50%, Cl p → Cl p 17% and Cr d → Cr d 14% |
| 7.62 | 4.01 | Cl p → Cr d 26%, Cl p → Cl p 23% and Cl p → Sn s 14% |
| 8.68 | 2.76 | Cl p → Sn p 38%, Cl p → Cl p 18% and Cl p → Cr d 17% |
| 10.78 | 3.36 | Cl p → Sn p 23%, Cl p → Cl p 20% and Cl p → Cl s 12% |

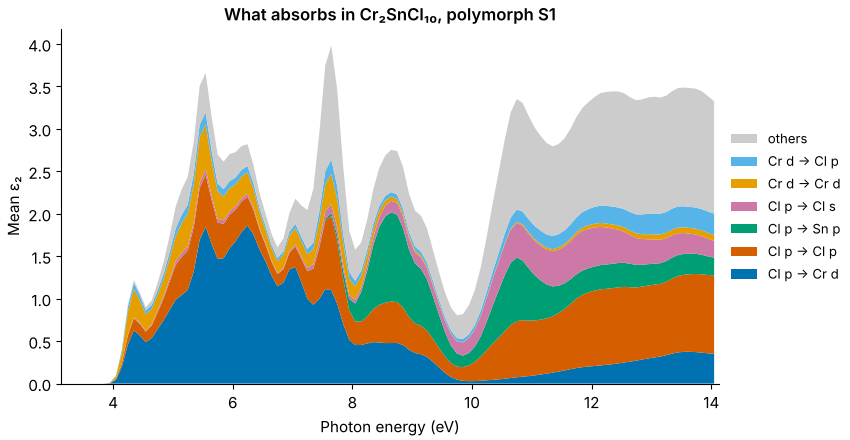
The mean ε₂, moved up by 0.80 eV to HSE06's gap, smoothed by 0.1 eV and split by the shells on which its transitions start and end. The shares are those at the coarser mesh's points, by the states' weights in the atoms' spheres.

#### Energy loss and films

A fast electron loses energy in proportion to −Im(1/ε), which peaks at a plasmon, where ε₁ passes through zero. A peak at which ε₁ stays far from zero comes from transitions between bands, and the main plasmon can lie above the range shown. Local fields, which are left out, move such peaks, and transitions above 30 eV count here only by their static part. The curve is highest near the end of its range, and isn't reliable there, since local fields can damp such a rise strongly and the calculated bands are running out.

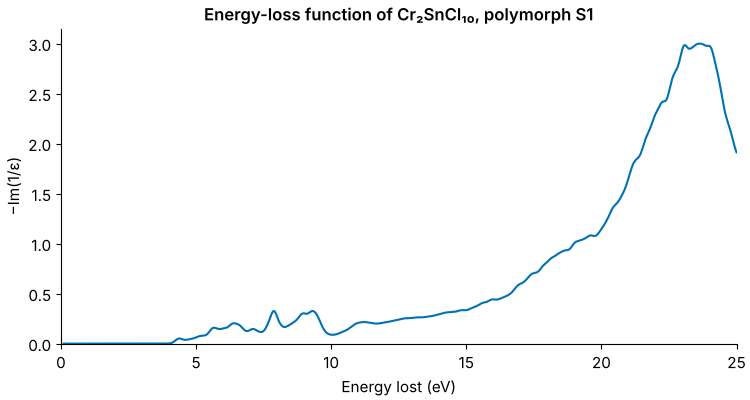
The loss function of the mean permittivity, as fast electrons would see it at small angles, moved up by 0.80 eV to HSE06's gap, smoothed by 0.1 eV.

| Peak (eV) | −Im(1/ε) | ε₁ there | ε₂ there |
| --- | --- | --- | --- |
| 23.64 | 3.00 | 0.12 | 0.28 |

A free-standing film of thickness d passes the share |(1 − r²) e^(iδ) / (1 − r² e^(2iδ))|² of the light, with r = (√ε − 1)/(√ε + 1) and δ = 2π √ε d/λ. The table gives it in %, for the mean permittivity.

| Wavelength (nm) | 50 nm | 200 nm | 1000 nm |
| --- | --- | --- | --- |
| 193 | 11.1 | 0.0 | 0.0 |
| 248 | 25.9 | 0.8 | 0.0 |
| 355 | 64.6 | 75.9 | 69.8 |
| 405 | 66.0 | 97.4 | 69.9 |
| 486 | 70.3 | 68.8 | 89.6 |
| 589 | 75.8 | 79.4 | 72.5 |
| 656 | 78.9 | 92.8 | 76.5 |
| 1064 | 89.9 | 77.8 | 70.8 |
| 1550 | 94.8 | 70.9 | 74.4 |
| 2500 | 97.9 | 79.4 | 71.2 |

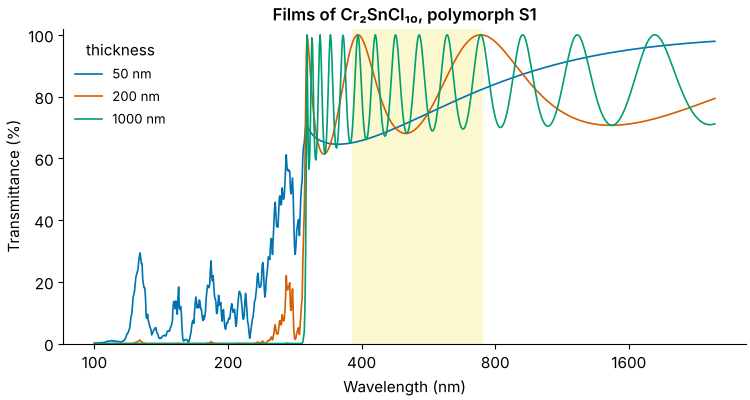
The transmittance of free-standing films of fine grains, with their interference fringes, moved up by 0.80 eV to HSE06's gap. Yellow marks the visible range.

#### Refractive index

Under the gap the principal indices are the roots of the tensor's eigenvalues, and the birefringence is the greatest less the least. The lattice's part, which lowers the index in the infrared, is left out.

| Wavelength (nm) | Least | Middle | Greatest | Mean | Birefringence |
| --- | --- | --- | --- | --- | --- |
| 355 | 1.968 | 2.029 | 2.038 | 2.012 | 0.070 |
| 405 | 1.915 | 1.965 | 1.973 | 1.951 | 0.058 |
| 486 | 1.873 | 1.915 | 1.923 | 1.904 | 0.050 |
| 589 | 1.848 | 1.886 | 1.893 | 1.876 | 0.045 |
| 656 | 1.839 | 1.875 | 1.882 | 1.865 | 0.043 |
| 1064 | 1.816 | 1.849 | 1.855 | 1.840 | 0.040 |
| 1550 | 1.809 | 1.841 | 1.847 | 1.832 | 0.038 |
| 2500 | 1.805 | 1.837 | 1.843 | 1.828 | 0.038 |
| 5000 | 1.804 | 1.835 | 1.841 | 1.827 | 0.038 |

The Abbe number is (n₅₈₉ − 1)/(n₄₈₆ − n₆₅₆) = 0.8757/0.03886 = 23. Infrared phonons and excitons, which are missing, would both lower it.

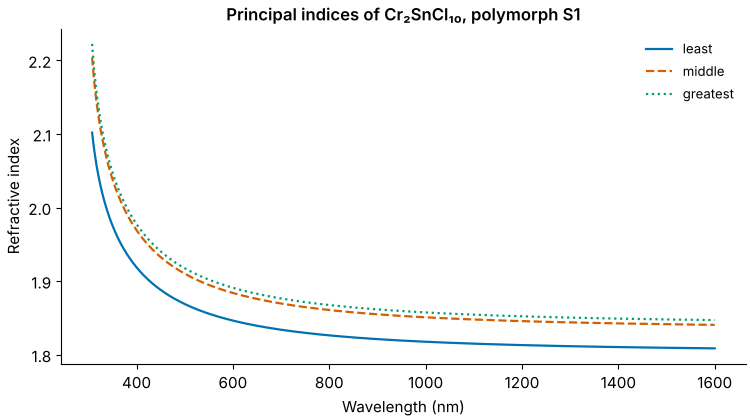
The three principal refractive indices where the crystal doesn't absorb by direct transitions, moved up by 0.80 eV to HSE06's gap. The lattice's part is left out.

Up to 3.10 eV the mean permittivity fits Sellmeier's form n² = 2.1510 + 1.1837 λ²/(λ² − 0.04666), with λ in µm, and misses by 3.8e-04 as a root mean square. From it come the group index, n − λ dn/dλ, and the dispersion of the group velocity, λ³/(2πc²) d²n/dλ². The lattice's part, which turns the dispersion negative in the infrared, is left out.

| Wavelength (nm) | Index | Group index | Dispersion (fs²/mm) |
| --- | --- | --- | --- |
| 405 | 1.951 | 2.288 | 1068 |
| 486 | 1.904 | 2.095 | 638 |
| 589 | 1.876 | 1.989 | 421 |
| 656 | 1.865 | 1.952 | 346 |
| 1064 | 1.840 | 1.869 | 172 |
| 1550 | 1.833 | 1.846 | 110 |
| 2500 | 1.829 | 1.833 | 66 |

#### Error bars

Each value was found again from the coarser mesh's spectrum, and with the gap raised by its own error bar. Its error bar is the root of the sum of the two changes' squares. That covers the sampling of the Brillouin zone alone, and not along a₃, where both meshes have the same count. The last column has each value with r²SCAN+rVV10+U's own gap, and so shows how much it hangs on the functional. Neither covers excitons, local fields or the lattice's motion.

|  | Finer mesh | Coarser mesh | Gap raised by its error bar | ± | With no shift |
| --- | --- | --- | --- | --- | --- |
| Mean electronic permittivity after the shift | 3.334 | 3.332 | 3.334 | 0.003 | 3.574 |
| Least principal permittivity | 3.251 | 3.250 | 3.251 | 0.001 | 3.474 |
| Greatest principal permittivity | 3.388 | 3.383 | 3.388 | 0.005 | 3.638 |
| Mean index at 589 nm | 1.8757 | 1.8749 | 1.8757 | 0.0008 | 1.9679 |
| Birefringence at 589 nm without local fields | 0.0449 | 0.0437 | 0.0449 | 0.0012 | 0.0568 |
| Abbe number | 22.5 | 22.6 | 22.5 | 0.0 | 14.2 |
| Energy at which absorption first reaches 1 per µm (eV) | 4.148 | 4.142 | 4.149 | 0.006 | 3.355 |
| Absorption 0.5 eV above the least direct gap (1/µm) | 10.67 | 9.36 | 10.68 | 1.31 | 8.82 |
| Absorption 1 eV above the least direct gap (1/µm) | 31.59 | 35.29 | 31.64 | 3.69 | 26.63 |
| Reflectance at 589 nm (%) | 9.27 | 9.26 | 9.27 | 0.01 | 10.64 |

The error bar of HSE06's gaps is the 0.0007 eV between its two meshes, and covers the mesh alone.

#### Limits

The shift rests on HSE06. Another hybrid can give another gap, which the error bars don't cover.

Local fields differ between the axes, so they can change the birefringence by far more than its error bar here. A self-consistent response to a field includes them, and this spectrum doesn't.

Transitions within an open shell (d–d or f–f), which are weak but can set a crystal's colour, aren't described by independent electrons. Nor are the multiplets and the pull of a hole left in such a shell, so an edge that starts on one is rough.



Further known sources of error: the limited number of empty bands.

## Carrier masses of Cr2SnCl10 (S1)

The bands are VASP's, in r²SCAN, with a Hubbard U where the polymorph has one.

The values are those of state S1, which stands for the polymorph.

### The bands

The cell, in Å, is the one relaxed in r²SCAN+rVV10, with 26 atoms. Tensors below are in its Cartesian frame, directions in square brackets are the nearest short multiples of its vectors, within 8°, and k-points are fractions of its reciprocal vectors.

```
    5.9194    -0.0009    -0.0063
    0.0014    10.2890    -0.0021
    1.9467     0.0234    11.6051
```

The density was found in r²SCAN+U without spin–orbit coupling, in VASP, with plane waves to 500 eV on a 5×3×3 mesh. rVV10, which serves the forces, is left out. U − J is 2.3 eV on Cr d, as fixed by matching HSE06's moment in this compound. The moments were started parallel, as in the lowest of the calculated orders, and the cell ended with 12.0 μB. That state is kept at every temperature. That parts the two spins' edges by 305 meV for holes and 359 meV for electrons. Once heat disorders the moments both spins would count alike, which can double a band's effective density of states and add up to (k/e) ln 2 to the size of its Seebeck coefficient.

VASP printed these iterations, with the energy, its change and the residuals:

```
       N       E                     dE             d eps       ncg     rms          rms(c)
DAV:   1     0.371365907017E+04    0.37137E+04   -0.82834E+04 22588   0.496E+03
DAV:   2     0.971249954522E+03   -0.27424E+04   -0.25073E+04 25628   0.167E+03
DAV:   3    -0.502726061516E+02   -0.10215E+04   -0.96065E+03 26090   0.661E+02
DAV:   4    -0.292143488086E+03   -0.24187E+03   -0.23347E+03 25836   0.442E+02
DAV:   5    -0.337256273756E+03   -0.45113E+02   -0.43674E+02 26128   0.213E+02
DAV:   6    -0.345617200164E+03   -0.83609E+01   -0.80852E+01 26128   0.103E+02    0.489E+01
DAV:   7    -0.261443328748E+03    0.84174E+02   -0.12854E+02 24968   0.111E+02    0.242E+01
DAV:   8    -0.266147204973E+03   -0.47039E+01   -0.18256E+01 26112   0.439E+01    0.205E+01
DAV:   9    -0.267554768941E+03   -0.14076E+01   -0.43695E+00 25792   0.300E+01    0.119E+01
DAV:  10    -0.267729292334E+03   -0.17452E+00   -0.23616E+00 25632   0.170E+01    0.534E+00
DAV:  11    -0.268039642545E+03   -0.31035E+00   -0.53546E-01 25768   0.899E+00    0.226E+00
DAV:  12    -0.268017279432E+03    0.22363E-01   -0.11141E-01 25848   0.619E+00    0.113E+00
DAV:  13    -0.268007850056E+03    0.94294E-02   -0.54100E-02 25680   0.243E+00    0.680E-01
DAV:  14    -0.268005247334E+03    0.26027E-02   -0.14000E-02 25264   0.158E+00    0.311E-01
DAV:  15    -0.268002889003E+03    0.23583E-02   -0.37920E-03 25304   0.820E-01    0.235E-01
DAV:  16    -0.268000380109E+03    0.25089E-02   -0.64424E-04 14816   0.651E-01    0.159E-01
DAV:  17    -0.267999219223E+03    0.11609E-02   -0.37497E-03 22080   0.421E-01    0.166E-01
DAV:  18    -0.267998993405E+03    0.22582E-03   -0.18321E-03 19112   0.285E-01    0.108E-01
DAV:  19    -0.267998827645E+03    0.16576E-03   -0.30382E-04 14032   0.230E-01    0.780E-02
DAV:  20    -0.267998811323E+03    0.16322E-04   -0.66114E-04 16816   0.208E-01    0.257E-02
DAV:  21    -0.267998841710E+03   -0.30387E-04   -0.36532E-04 13472   0.159E-01    0.217E-02
DAV:  22    -0.267998847234E+03   -0.55238E-05   -0.54282E-05  9552   0.108E-01    0.191E-02
DAV:  23    -0.267998842330E+03    0.49035E-05   -0.33558E-05  9112   0.118E-01
   1 F= -.26799884E+03 E0= -.26799884E+03  d E =-.784145E-79  mag=    11.9997
```

Transport needs the bands' slopes within a few kT of each edge, which a uniform mesh smooths over where a valley is narrow. So the levels were found on an 8×4×4 mesh, and its spacing was then halved, up to three times, wherever a band bends sharply near an edge. That gave 76 distinct k-points, 68 of them on the uniform mesh. 49 valence and 18 conduction levels come within 1.2 eV of the edges, and BoltzTraP2 fitted each by a Fourier series that reaches 86 Å in real space. The density, the levels and the fit took 4495 s on 16 CPUs (AMD EPYC).

These are the levels in eV that VASP returned at those k-points, beginning with the nearest to either edge. V1 is the highest valence level and C1 the lowest conduction level.

| k | V3 | V2 | V1 | C1 | C2 | C3 |
| --- | --- | --- | --- | --- | --- | --- |
| (0, 0, 0.5) | −0.2440 | −0.2286 | −0.1111 | 3.2391 | 3.2465 | 3.2581 |
| (0, 0, 0.25) | −0.2449 | −0.2256 | −0.1169 | 3.2349 | 3.2554 | 3.2582 |
| (0.375, 0, −0.25) | −0.2102 | −0.2041 | −0.1677 | 3.1706 | 3.2596 | 3.2728 |
| (0.25, 0.5, 0.5) | −0.2912 | −0.1520 | −0.1509 | 3.1718 | 3.1992 | 3.2744 |
| (0.125, 0, 0.5) | −0.2277 | −0.2195 | −0.1217 | 3.2384 | 3.2530 | 3.2542 |
| (0, 0.25, 0.5) | −0.2495 | −0.1992 | −0.1226 | 3.2361 | 3.2435 | 3.2516 |
| (0, 0, 0) | −0.2457 | −0.2228 | −0.1231 | 3.2330 | 3.2551 | 3.2621 |
| (0, 0.25, −0.25) | −0.2575 | −0.1968 | −0.1258 | 3.2308 | 3.2494 | 3.2537 |
| (0, 0.25, 0.25) | −0.2575 | −0.1967 | −0.1260 | 3.2310 | 3.2493 | 3.2533 |
| (0.125, 0, −0.25) | −0.2375 | −0.2209 | −0.1266 | 3.2429 | 3.2557 | 3.2603 |
| (0.125, 0.5, 0.5) | −0.2767 | −0.1575 | −0.1520 | 3.1780 | 3.2023 | 3.2730 |
| (0.438, 0, −0.125) | −0.2415 | −0.1967 | −0.1746 | 3.1782 | 3.2342 | 3.2755 |
| (0.125, 0, 0.25) | −0.2327 | −0.2193 | −0.1287 | 3.2392 | 3.2466 | 3.2542 |
| (0, 0.25, 0) | −0.2684 | −0.1948 | −0.1293 | 3.2273 | 3.2469 | 3.2589 |
| (0.375, 0, 0) | −0.2243 | −0.2086 | −0.1708 | 3.1813 | 3.2596 | 3.2719 |
| (0.125, 0.5, 0.25) | −0.2845 | −0.1554 | −0.1525 | 3.1817 | 3.2038 | 3.2624 |
| (0.125, −0.25, 0.5) | −0.2499 | −0.1865 | −0.1314 | 3.2008 | 3.2332 | 3.2575 |
| (0.125, 0.25, 0.5) | −0.2497 | −0.1866 | −0.1315 | 3.2009 | 3.2335 | 3.2572 |
| (0.375, 0, 0.5) | −0.2043 | −0.2019 | −0.1631 | 3.1841 | 3.2639 | 3.2821 |
| (0.438, −0.125, −0.125) | −0.2537 | −0.1846 | −0.1688 | 3.1842 | 3.2361 | 3.2730 |
| (0.125, 0, 0) | −0.2449 | −0.2208 | −0.1340 | 3.2441 | 3.2566 | 3.2570 |
| (0.438, 0, 0) | −0.2449 | −0.2015 | −0.1749 | 3.1848 | 3.2307 | 3.2762 |
| (0.125, 0.25, −0.25) | −0.2615 | −0.1883 | −0.1346 | 3.2101 | 3.2401 | 3.2647 |
| (0.125, −0.25, 0.25) | −0.2606 | −0.1849 | −0.1346 | 3.2035 | 3.2321 | 3.2536 |
| (0.125, 0.25, 0.25) | −0.2605 | −0.1850 | −0.1348 | 3.2035 | 3.2321 | 3.2536 |
| (0.125, −0.25, −0.25) | −0.2615 | −0.1881 | −0.1348 | 3.2101 | 3.2398 | 3.2649 |
| (0.25, 0.5, 0.25) | −0.3008 | −0.1527 | −0.1473 | 3.1854 | 3.1980 | 3.2834 |
| (0.125, 0.25, 0) | −0.2759 | −0.1866 | −0.1384 | 3.2125 | 3.2407 | 3.2636 |
| (0.125, −0.25, 0) | −0.2759 | −0.1865 | −0.1384 | 3.2126 | 3.2406 | 3.2635 |
| (0.375, 0.5, 0.25) | −0.3330 | −0.1448 | −0.1394 | 3.2239 | 3.2276 | 3.2664 |
| (0.25, 0.5, −0.25) | −0.3116 | −0.1544 | −0.1523 | 3.1900 | 3.2013 | 3.2871 |
| (0.438, 0.125, 0) | −0.2583 | −0.1882 | −0.1685 | 3.1906 | 3.2329 | 3.2725 |
| (0.438, −0.125, 0) | −0.2587 | −0.1880 | −0.1686 | 3.1907 | 3.2329 | 3.2725 |
| (0.5, 0.5, 0.5) | −0.3250 | −0.1406 | −0.1403 | 3.2368 | 3.2375 | 3.2615 |
| (0.5, 0.5, 0.25) | −0.3183 | −0.1450 | −0.1414 | 3.2229 | 3.2465 | 3.2596 |
| (0.375, 0.5, 0.5) | −0.3361 | −0.1438 | −0.1423 | 3.2175 | 3.2326 | 3.2496 |
| (0.375, 0.5, 0) | −0.3304 | −0.1471 | −0.1443 | 3.2262 | 3.2313 | 3.2621 |
| (0.375, 0, 0.25) | −0.2158 | −0.2093 | −0.1660 | 3.1951 | 3.2625 | 3.2771 |
| (0.375, 0.5, −0.25) | −0.3318 | −0.1474 | −0.1461 | 3.2231 | 3.2311 | 3.2398 |
| (0.5, 0.5, 0) | −0.3156 | −0.1463 | −0.1461 | 3.2300 | 3.2303 | 3.2583 |
| (0.375, 0.25, −0.25) | −0.2648 | −0.1659 | −0.1553 | 3.1983 | 3.2454 | 3.2594 |
| (0.375, −0.25, −0.25) | −0.2654 | −0.1656 | −0.1552 | 3.1984 | 3.2455 | 3.2591 |
| (0.125, 0.5, −0.25) | −0.2977 | −0.1592 | −0.1527 | 3.1989 | 3.2024 | 3.2869 |
| (0.5, 0, 0.125) | −0.2866 | −0.1846 | −0.1812 | 3.1997 | 3.2109 | 3.2814 |
| (0.25, 0.5, 0) | −0.3290 | −0.1531 | −0.1507 | 3.1999 | 3.2049 | 3.2856 |
| (0, 0.5, 0.5) | −0.2782 | −0.1609 | −0.1495 | 3.2309 | 3.2410 | 3.2422 |
| (0.25, −0.25, 0.5) | −0.2683 | −0.1665 | −0.1496 | 3.2040 | 3.2262 | 3.2416 |
| (0.25, 0.25, 0.5) | −0.2681 | −0.1666 | −0.1498 | 3.2041 | 3.2265 | 3.2416 |
| (0.375, 0.25, 0.25) | −0.2810 | −0.1650 | −0.1499 | 3.2192 | 3.2460 | 3.2618 |
| (0.375, −0.25, 0.25) | −0.2817 | −0.1648 | −0.1499 | 3.2191 | 3.2460 | 3.2615 |
| (0.25, 0, 0.5) | −0.2465 | −0.1837 | −0.1500 | 3.2132 | 3.2460 | 3.2662 |
| (0.375, 0.25, 0.5) | −0.2686 | −0.1622 | −0.1505 | 3.2100 | 3.2463 | 3.2559 |
| (0.375, −0.25, 0.5) | −0.2693 | −0.1619 | −0.1505 | 3.2100 | 3.2463 | 3.2555 |
| (0.25, −0.25, 0.25) | −0.2882 | −0.1659 | −0.1514 | 3.2134 | 3.2317 | 3.2410 |
| (0.5, 0, 0.25) | −0.2862 | −0.1797 | −0.1754 | 3.2021 | 3.2188 | 3.2818 |
| (0.25, 0.25, 0.25) | −0.2882 | −0.1659 | −0.1517 | 3.2133 | 3.2320 | 3.2411 |
| (0.5, 0, 0) | −0.2898 | −0.1854 | −0.1848 | 3.2027 | 3.2029 | 3.2825 |
| (0, 0.5, 0) | −0.3084 | −0.1563 | −0.1525 | 3.2302 | 3.2338 | 3.2511 |
| (0.125, 0.5, 0) | −0.3087 | −0.1561 | −0.1541 | 3.2031 | 3.2045 | 3.2845 |
| (0.5, 0.125, 0.125) | −0.2925 | −0.1770 | −0.1735 | 3.2031 | 3.2151 | 3.2796 |
| (0, 0.5, 0.25) | −0.2918 | −0.1567 | −0.1527 | 3.2348 | 3.2353 | 3.2433 |
| (0.25, 0, −0.25) | −0.2564 | −0.1861 | −0.1528 | 3.2104 | 3.2584 | 3.2611 |
| (0.25, −0.25, −0.25) | −0.2781 | −0.1684 | −0.1529 | 3.2141 | 3.2327 | 3.2399 |
| (0.5, 0.25, 0.5) | −0.3089 | −0.1532 | −0.1529 | 3.2265 | 3.2272 | 3.2775 |
| (0.25, 0.25, −0.25) | −0.2780 | −0.1685 | −0.1530 | 3.2140 | 3.2329 | 3.2399 |
| (0.375, 0.25, 0) | −0.2771 | −0.1685 | −0.1546 | 3.2085 | 3.2435 | 3.2651 |
| (0.375, −0.25, 0) | −0.2776 | −0.1683 | −0.1546 | 3.2086 | 3.2435 | 3.2650 |
| (0.25, 0.25, 0) | −0.3045 | −0.1676 | −0.1551 | 3.2176 | 3.2383 | 3.2483 |
| (0.25, −0.25, 0) | −0.3043 | −0.1676 | −0.1551 | 3.2177 | 3.2382 | 3.2483 |
| (0.5, 0.25, 0.25) | −0.3017 | −0.1598 | −0.1552 | 3.2127 | 3.2334 | 3.2739 |
| (0.5, 0.25, −0.25) | −0.3012 | −0.1599 | −0.1553 | 3.2125 | 3.2335 | 3.2737 |
| (0.5, 0.125, 0) | −0.2961 | −0.1773 | −0.1769 | 3.2066 | 3.2068 | 3.2803 |
| (0.25, 0, 0.25) | −0.2708 | −0.1831 | −0.1579 | 3.2168 | 3.2593 | 3.2630 |
| (0.25, 0, 0) | −0.2837 | −0.1854 | −0.1610 | 3.2143 | 3.2587 | 3.2645 |
| (0.5, 0.25, 0) | −0.3066 | −0.1622 | −0.1619 | 3.2163 | 3.2165 | 3.2730 |
| (0.5, 0, 0.5) | −0.2943 | −0.1703 | −0.1696 | 3.2156 | 3.2162 | 3.2875 |

BoltzTraP2 returned −0.1111 eV for the valence band's top and 3.1617 eV for the conduction band's bottom. Their difference is a gap of 3.273 eV, against 2.602 eV in the run that relaxed the cell, which had rVV10 and other settings, and no Hubbard term. The gap is left as it is, with no hybrid's correction.

A series can swing between its points, so 40 further k-points beside the edges were calculated and kept out of the fit:

| k | V1 calculated | V1 fitted | C1 calculated | C1 fitted |
| --- | --- | --- | --- | --- |
| (−0.005, 0.007, −0.018) | −0.1231 | −0.1231 | 3.2329 | 3.2331 |
| (0.014, −0.039, −0.013) | −0.1233 | −0.1231 | 3.2329 | 3.2333 |
| (−0.035, −0.024, 0.048) | −0.1237 | −0.1233 | 3.2349 | 3.2355 |
| (0.028, −0.102, 0.088) | −0.1237 | −0.1225 | 3.2311 | 3.2321 |
| (−0.005, 0.007, 0.232) | −0.1175 | −0.1175 | 3.2349 | 3.2349 |
| (0.014, −0.039, 0.237) | −0.1178 | −0.1175 | 3.2337 | 3.2343 |
| (−0.035, −0.024, 0.298) | −0.1158 | −0.1156 | 3.2384 | 3.2383 |
| (0.028, −0.102, 0.338) | −0.1160 | −0.1150 | 3.2329 | 3.2350 |
| (−0.005, 0.007, 0.482) | −0.1112 | −0.1111 | 3.2391 | 3.2391 |
| (0.014, −0.039, 0.487) | −0.1115 | −0.1113 | 3.2386 | 3.2391 |
| (−0.035, −0.024, −0.452) | −0.1124 | −0.1120 | 3.2373 | 3.2389 |
| (0.028, −0.102, −0.412) | −0.1142 | −0.1133 | 3.2369 | 3.2381 |
| (−0.005, 0.257, 0.482) | −0.1233 | −0.1235 | 3.2356 | 3.2357 |
| (0.014, 0.211, 0.487) | −0.1194 | −0.1185 | 3.2343 | 3.2365 |
| (−0.035, 0.226, −0.452) | −0.1214 | −0.1208 | 3.2266 | 3.2312 |
| (0.028, 0.148, −0.412) | −0.1162 | −0.1150 | 3.2347 | 3.2366 |
| (0.12, 0.007, 0.482) | −0.1210 | −0.1209 | 3.2380 | 3.2385 |
| (0.139, −0.039, 0.487) | −0.1245 | −0.1248 | 3.2367 | 3.2355 |
| (0.09, −0.024, −0.452) | −0.1168 | −0.1162 | 3.2386 | 3.2401 |
| (0.153, −0.102, −0.412) | −0.1286 | −0.1291 | 3.2300 | 3.2281 |
| (0.12, −0.493, 0.232) | −0.1522 | −0.1526 | 3.1845 | 3.1850 |
| (0.139, 0.461, 0.237) | −0.1502 | −0.1518 | 3.1805 | 3.1793 |
| (0.09, 0.476, 0.298) | −0.1513 | −0.1518 | 3.1902 | 3.1960 |
| (0.153, 0.398, 0.338) | −0.1461 | −0.1484 | 3.1751 | 3.1746 |
| (0.12, −0.493, 0.482) | −0.1519 | −0.1518 | 3.1788 | 3.1797 |
| (0.139, 0.461, 0.487) | −0.1505 | −0.1516 | 3.1739 | 3.1725 |
| (0.09, 0.476, −0.452) | −0.1498 | −0.1505 | 3.1942 | 3.1994 |
| (0.153, 0.398, −0.412) | −0.1465 | −0.1486 | 3.1808 | 3.1796 |
| (0.245, −0.493, 0.482) | −0.1509 | −0.1509 | 3.1705 | 3.1701 |
| (0.264, 0.461, 0.487) | −0.1496 | −0.1499 | 3.1762 | 3.1777 |
| (0.215, 0.476, −0.452) | −0.1524 | −0.1525 | 3.1690 | 3.1669 |
| (0.278, 0.398, −0.412) | −0.1512 | −0.1507 | 3.1876 | 3.1912 |
| (0.37, 0.007, −0.018) | −0.1708 | −0.1705 | 3.1804 | 3.1804 |
| (0.389, −0.039, −0.013) | −0.1707 | −0.1701 | 3.1804 | 3.1788 |
| (0.34, −0.024, 0.048) | −0.1705 | −0.1695 | 3.1895 | 3.1918 |
| (0.403, −0.102, 0.088) | −0.1664 | −0.1668 | 3.1925 | 3.1927 |
| (0.37, 0.007, −0.268) | −0.1671 | −0.1670 | 3.1710 | 3.1717 |
| (0.389, −0.039, −0.263) | −0.1672 | −0.1680 | 3.1716 | 3.1719 |
| (0.34, −0.024, −0.202) | −0.1683 | −0.1655 | 3.1759 | 3.1766 |
| (0.403, −0.102, −0.162) | −0.1675 | −0.1669 | 3.1767 | 3.1742 |

Over all the bands, weighted by how near each level is to its edge, the root mean square miss is 2.6 meV. The series overshoots the calculated edges by 9 meV at most.

### Valleys and band edges

A valley is a minimum of a band's distance from the gap. Minima with a barrier of under 15 meV between them count as one valley, which is placed at a point of symmetry if it holds one, and its depth is that of its lowest point. These lie within 0.3 eV of their edge. Copies are those that symmetry makes, less any that are joined in that way, and more copies or bands hold more carriers at the same energy. Each band here holds one electron to a cell, since the two spins are counted apart.

| Carriers | k | Depth (eV) | Copies | Bands |
| --- | --- | --- | --- | --- |
| holes | (0, 0, 0.5) | 0.000 | 1 | 1 |
| holes | (0.5, 0.5, 0.5) | 0.029 | 1 | 1 |
| holes | (0.267, 0, −0.444) | 0.156 | 2 | 1 |
| holes | (0, 0.5, 0.5) | 0.190 | 1 | 1 |
| holes | (0.5, 0, 0.5) | 0.246 | 1 | 2 |
| electrons | (−0.183, 0.5, −0.444) | 0.000 | 2 | 1 |
| electrons | (0.383, 0, −0.167) | 0.007 | 2 | 1 |
| electrons | (0.183, 0.5, 0.5) | 0.030 | 2 | 1 |
| electrons | (0, 0.5, 0.5) | 0.077 | 1 | 2 |
| electrons | (−0.317, 0, 0.444) | 0.116 | 2 | 1 |
| electrons | (0.317, 0, 0.333) | 0.136 | 2 | 1 |
| electrons | (0.5, 0.5, 0) | 0.172 | 1 | 1 |
| electrons | (0, 0.5, 0) | 0.215 | 1 | 1 |

The highest valence band is 0.07 eV wide among the calculated points, and the lowest conduction band 0.07 eV.

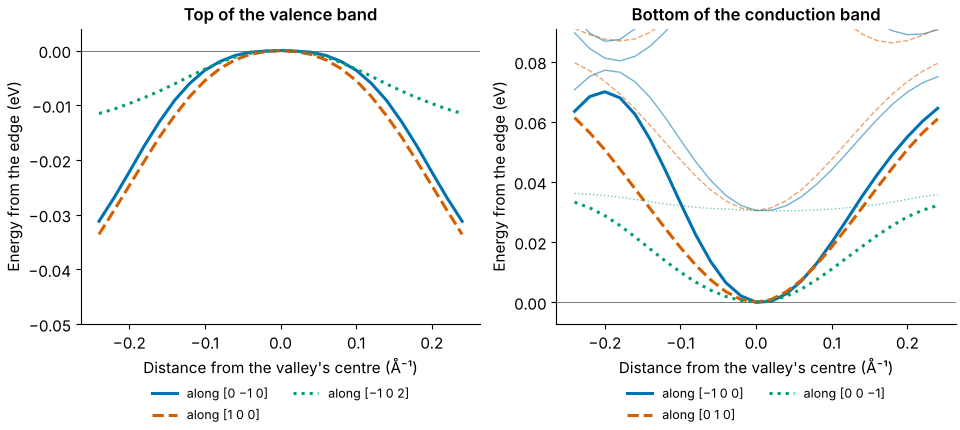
The interpolated bands of Cr2SnCl10 (S1) near each edge, in r²SCAN+U, along the three principal axes of that side's conductivity. Thick lines are the band at the edge, and thin ones any of the next three that come into view. The two panels have their own scales.

The band at the holes' edge, in eV from that edge, through k = (0, 0, 0.5):

| Distance (Å⁻¹) | Along [0 −1 0] | Along [1 0 0] | Along [−1 0 2] |
| --- | --- | --- | --- |
| −0.24 | −0.0312 | −0.0336 | −0.0115 |
| −0.22 | −0.0269 | −0.0292 | −0.0107 |
| −0.20 | −0.0222 | −0.0247 | −0.0097 |
| −0.18 | −0.0174 | −0.0202 | −0.0086 |
| −0.16 | −0.0130 | −0.0158 | −0.0074 |
| −0.14 | −0.0091 | −0.0119 | −0.0061 |
| −0.12 | −0.0060 | −0.0084 | −0.0047 |
| −0.10 | −0.0036 | −0.0055 | −0.0034 |
| −0.08 | −0.0020 | −0.0033 | −0.0022 |
| −0.06 | −0.0009 | −0.0017 | −0.0012 |
| −0.04 | −0.0003 | −0.0007 | −0.0005 |
| −0.02 | −0.0001 | −0.0002 | −0.0001 |
| 0.00 | 0.0000 | 0.0000 | 0.0000 |
| 0.02 | −0.0001 | −0.0002 | −0.0001 |
| 0.04 | −0.0003 | −0.0007 | −0.0005 |
| 0.06 | −0.0009 | −0.0017 | −0.0012 |
| 0.08 | −0.0020 | −0.0033 | −0.0022 |
| 0.10 | −0.0036 | −0.0055 | −0.0034 |
| 0.12 | −0.0060 | −0.0084 | −0.0047 |
| 0.14 | −0.0091 | −0.0119 | −0.0061 |
| 0.16 | −0.0130 | −0.0158 | −0.0074 |
| 0.18 | −0.0174 | −0.0202 | −0.0086 |
| 0.20 | −0.0222 | −0.0247 | −0.0097 |
| 0.22 | −0.0269 | −0.0292 | −0.0107 |
| 0.24 | −0.0312 | −0.0336 | −0.0115 |

Its rise is its mean move away from the gap at ±0.04 Å⁻¹, and a parabola has m/mₑ = 3.81 eV Å² × k² over that rise. These masses are the fitted series' at this one point, and the next section's average over all the warm carriers. A rise that is smaller than the fit's miss of 2.6 meV gives only a rough one.

| Along | Rise (meV) | Mass (mₑ) |
| --- | --- | --- |
| [0 −1 0] | 0.30 | 20 |
| [1 0 0] | 0.70 | 8.7 |
| [−1 0 2] | 0.50 | 12 |

The band at the electrons' edge, in eV from that edge, through k = (−0.183, 0.5, −0.444):

| Distance (Å⁻¹) | Along [−1 0 0] | Along [0 1 0] | Along [0 0 −1] |
| --- | --- | --- | --- |
| −0.24 | 0.0635 | 0.0614 | 0.0333 |
| −0.22 | 0.0684 | 0.0564 | 0.0314 |
| −0.20 | 0.0700 | 0.0507 | 0.0288 |
| −0.18 | 0.0680 | 0.0443 | 0.0255 |
| −0.16 | 0.0625 | 0.0377 | 0.0217 |
| −0.14 | 0.0541 | 0.0311 | 0.0177 |
| −0.12 | 0.0439 | 0.0245 | 0.0137 |
| −0.10 | 0.0330 | 0.0182 | 0.0100 |
| −0.08 | 0.0225 | 0.0124 | 0.0067 |
| −0.06 | 0.0135 | 0.0074 | 0.0040 |
| −0.04 | 0.0065 | 0.0035 | 0.0019 |
| −0.02 | 0.0021 | 0.0009 | 0.0006 |
| 0.00 | 0.0000 | 0.0000 | 0.0000 |
| 0.02 | 0.0003 | 0.0009 | 0.0005 |
| 0.04 | 0.0028 | 0.0035 | 0.0020 |
| 0.06 | 0.0071 | 0.0074 | 0.0044 |
| 0.08 | 0.0129 | 0.0125 | 0.0075 |
| 0.10 | 0.0199 | 0.0184 | 0.0110 |
| 0.12 | 0.0275 | 0.0248 | 0.0148 |
| 0.14 | 0.0352 | 0.0314 | 0.0185 |
| 0.16 | 0.0424 | 0.0381 | 0.0222 |
| 0.18 | 0.0491 | 0.0446 | 0.0255 |
| 0.20 | 0.0550 | 0.0508 | 0.0284 |
| 0.22 | 0.0602 | 0.0563 | 0.0306 |
| 0.24 | 0.0645 | 0.0610 | 0.0322 |

Its rises and masses are found in the same way. A rise that is smaller than the fit's miss gives only a rough mass.

| Along | Rise (meV) | Mass (mₑ) |
| --- | --- | --- |
| [−1 0 0] | 4.65 | 1.3 |
| [0 1 0] | 3.50 | 1.7 |
| [0 0 −1] | 1.95 | 3.1 |

### Effective masses

The mass that counts for conduction averages over every valley and band that the carriers occupy. With one time τ between collisions, σ = ne²τ/m, so the calculated σ/τ and n give the tensor 1/m without any knowledge of τ.

For holes at 300 K, BoltzTraP2 returned these densities and conductivities, with σ/τ in 10¹⁶ S/(m s):

| Fermi level into the band (eV) | Holes per cm³ | xx | xy | xz | yy | yz | zz |
| --- | --- | --- | --- | --- | --- | --- | --- |
| −0.280 | 1.12×10¹⁶ | 0.0014 | 0.0000 | 0.0000 | 0.0023 | 0.0000 | 0.0002 |
| −0.260 | 2.43×10¹⁶ | 0.0031 | 0.0000 | 0.0000 | 0.0050 | 0.0000 | 0.0004 |
| −0.240 | 5.27×10¹⁶ | 0.0067 | 0.0000 | 0.0000 | 0.0109 | 0.0000 | 0.0008 |
| −0.220 | 1.14×10¹⁷ | 0.0145 | 0.0000 | 0.0000 | 0.0237 | 0.0000 | 0.0017 |
| −0.200 | 2.47×10¹⁷ | 0.0314 | 0.0001 | 0.0001 | 0.0513 | 0.0000 | 0.0037 |
| −0.180 | 5.36×10¹⁷ | 0.0681 | 0.0001 | 0.0002 | 0.1112 | −0.0001 | 0.0081 |
| −0.160 | 1.16×10¹⁸ | 0.1474 | 0.0003 | 0.0004 | 0.2409 | −0.0002 | 0.0176 |
| −0.140 | 2.52×10¹⁸ | 0.3191 | 0.0006 | 0.0009 | 0.5215 | −0.0004 | 0.0380 |
| −0.120 | 5.45×10¹⁸ | 0.6895 | 0.0014 | 0.0020 | 1.1279 | −0.0009 | 0.0821 |
| −0.100 | 1.18×10¹⁹ | 1.4845 | 0.0030 | 0.0043 | 2.4331 | −0.0018 | 0.1764 |
| −0.080 | 2.53×10¹⁹ | 3.1712 | 0.0064 | 0.0090 | 5.2194 | −0.0039 | 0.3756 |
| −0.060 | 5.40×10¹⁹ | 6.6660 | 0.0134 | 0.0182 | 11.0669 | −0.0080 | 0.7841 |

Between those rows, the 1.0×10¹⁷ holes per cm³ of a net doping of 10¹⁷ have this σ/τ, in the same unit:

```
    0.012692     0.000025     0.000038
    0.000025     0.020727    -0.000016
    0.000038    -0.000016     0.001513
```

Dividing by ne²/mₑ = 0.2818, also in that unit, gives 1/m in 1/mₑ:

```
    0.04504     0.00009     0.00013
    0.00009     0.07355    -0.00006
    0.00013    -0.00006     0.00537
```

Its principal masses are 14 along [0 1 0], 22 along [1 0 0] and over 30 along [−1 0 2]. The conductivity mass of grains side by side is their harmonic mean, 24.2 mₑ. The Fermi level lies 0.223 eV from the edge, inside the gap, where one parabolic band of free electrons would hold 4.43×10¹⁵ per cm³. The density-of-states mass is therefore (1.00×10¹⁷/4.43×10¹⁵)^(2/3) = 7.99 mₑ.

With four different tenths of the k-points left out of the fit, though never the two at the edges, the conductivity mass is 24.46, 24.38, 24.26 and 24.11. Its largest change, 0.26 mₑ, is taken as the error from the sampling.

For electrons at 300 K, BoltzTraP2 returned these densities and conductivities, with σ/τ in 10¹⁶ S/(m s):

| Fermi level into the band (eV) | Electrons per cm³ | xx | xy | xz | yy | yz | zz |
| --- | --- | --- | --- | --- | --- | --- | --- |
| −0.270 | 1.18×10¹⁶ | 0.0054 | 0.0000 | −0.0002 | 0.0038 | 0.0000 | 0.0010 |
| −0.250 | 2.56×10¹⁶ | 0.0116 | 0.0000 | −0.0005 | 0.0083 | 0.0000 | 0.0021 |
| −0.230 | 5.56×10¹⁶ | 0.0252 | 0.0001 | −0.0011 | 0.0180 | 0.0000 | 0.0045 |
| −0.210 | 1.20×10¹⁷ | 0.0547 | 0.0002 | −0.0025 | 0.0389 | 0.0000 | 0.0097 |
| −0.190 | 2.61×10¹⁷ | 0.1186 | 0.0004 | −0.0053 | 0.0844 | 0.0000 | 0.0210 |
| −0.170 | 5.66×10¹⁷ | 0.2570 | 0.0008 | −0.0116 | 0.1829 | 0.0000 | 0.0454 |
| −0.150 | 1.23×10¹⁸ | 0.5567 | 0.0017 | −0.0251 | 0.3962 | −0.0001 | 0.0984 |
| −0.130 | 2.66×10¹⁸ | 1.2048 | 0.0037 | −0.0543 | 0.8575 | −0.0002 | 0.2128 |
| −0.110 | 5.75×10¹⁸ | 2.6024 | 0.0080 | −0.1172 | 1.8528 | −0.0005 | 0.4592 |
| −0.090 | 1.24×10¹⁹ | 5.5988 | 0.0171 | −0.2519 | 3.9882 | −0.0010 | 0.9856 |
| −0.070 | 2.67×10¹⁹ | 11.9432 | 0.0362 | −0.5363 | 8.5168 | −0.0021 | 2.0918 |
| −0.050 | 5.71×10¹⁹ | 25.0309 | 0.0749 | −1.1195 | 17.8913 | −0.0042 | 4.3387 |

Between those rows, the 1.0×10¹⁷ electrons per cm³ of a net doping of 10¹⁷ have this σ/τ, in the same unit:

```
    0.045447     0.000139    -0.002048
    0.000139     0.032342    -0.000008
   -0.002048    -0.000008     0.008035
```

Dividing by ne²/mₑ = 0.2818, also in that unit, gives 1/m in 1/mₑ:

```
    0.16128     0.00049    -0.00727
    0.00049     0.11477    -0.00003
   -0.00727    -0.00003     0.02852
```

Its principal masses are 6.2 along [1 0 0], 8.7 along [0 1 0] and over 30 along [0 0 1]. The conductivity mass of grains side by side is their harmonic mean, 9.85 mₑ. The Fermi level lies 0.215 eV from the edge, inside the gap, where one parabolic band of free electrons would hold 6.18×10¹⁵ per cm³. The density-of-states mass is therefore (1.00×10¹⁷/6.18×10¹⁵)^(2/3) = 6.40 mₑ.

With four different tenths of the k-points left out of the fit, though never the two at the edges, the conductivity mass is 10.15, 9.794, 10.14 and 9.997. Its largest change, 0.30 mₑ, is taken as the error from the sampling. BoltzTraP2's four fits and sums, for both carriers, took 26 s on 4 CPUs (AMD EPYC).

Hotter carriers reach further from the edge, where a band is no longer a parabola and other valleys begin:

| Carriers | T (K) | Lightest | Middle | Heaviest | Conductivity mass | Density-of-states mass |
| --- | --- | --- | --- | --- | --- | --- |
| holes | 300 | 13.6 | 22.2 | over 30 | 24.2 | 7.99 |
| holes | 600 | 18.5 | 28.9 | over 30 | over 30 | 6.85 |
| holes | 900 | 22.2 | 29.9 | over 30 | over 30 | 6.02 |
| electrons | 300 | 6.19 | 8.71 | over 30 | 9.85 | 6.40 |
| electrons | 600 | 15.2 | 20.4 | over 30 | 23.9 | 7.50 |
| electrons | 900 | 24.6 | over 30 | over 30 | over 30 | 7.30 |

### The undoped crystal

A band holds carriers as N = 2(m kT/2πħ²)^(3/2) levels at its edge would, with m the density-of-states mass above. Heat then excites nᵢ = √(N_c N_v) exp(−E_g/2kT) of each kind. The gap is 3.273 eV, as these bands have it, and is kept at its value for atoms at rest.

| T (K) | N_c (per cm³) | N_v (per cm³) | E_g/2kT | nᵢ (per cm³) | Fermi level above the valence top (eV) |
| --- | --- | --- | --- | --- | --- |
| 300 | 4.06×10²⁰ | 5.67×10²⁰ | 63.30 | 1.55×10⁻⁷ | 1.641 |
| 600 | 1.46×10²¹ | 1.27×10²¹ | 31.65 | 2.45×10⁷ | 1.633 |
| 900 | 2.57×10²¹ | 1.92×10²¹ | 21.10 | 1.53×10¹² | 1.625 |

### Limits

A mass's error bar is its largest change when a tenth of the k-points is left out of the fit. That covers the sampling alone, and not the functional or the model. Two of the holes' bands meet within 0.1 eV of the edge. The series rounds such a crossing, which can move the mass by more than its error bar. Two of the electrons' bands meet within 0.1 eV of the edge. The series rounds such a crossing, which can move the mass by more than its error bar. Any open shell's filling is the one in which the run settled, and wasn't compared with others. No Boltzmann mobility is given. Moments that heat has disordered would scatter the carriers and change their bands, which this calculation leaves out. Whether the crystal can be doped is a question for its defects.

## Thermoelectric transport in Cr2SnCl10 (S1)

The bands are VASP's, in r²SCAN, with a Hubbard U where the polymorph has one.

The values are those of state S1, which stands for the polymorph. The bands, and any rates of scattering, are those of the calculation of the carriers.

### From the bands alone

The Seebeck coefficient S is the mean entropy that a carrier takes with it, over its charge. It depends on how the time between collisions changes with energy, and not on its size, so with few carriers, all of one kind, the bands nearly settle it. Rigid bands are filled to each doping. Two simple models show how much it hangs on the scattering: one time for all carriers, and a rate in proportion to the density of states, as sound waves give. σ/τ is the conductivity for each second of that one time. A mean S is tr(σS)/tr σ, in which each direction counts by its conductivity, so off-diagonal terms can put it outside the three entries shown. The second model's rate can turn the sign of S, which is that model's doing and no prediction. Where heat excites about as many carriers as the doping gives, electrons and holes cancel in S, which then hangs on the gap and on the ratio of their times.

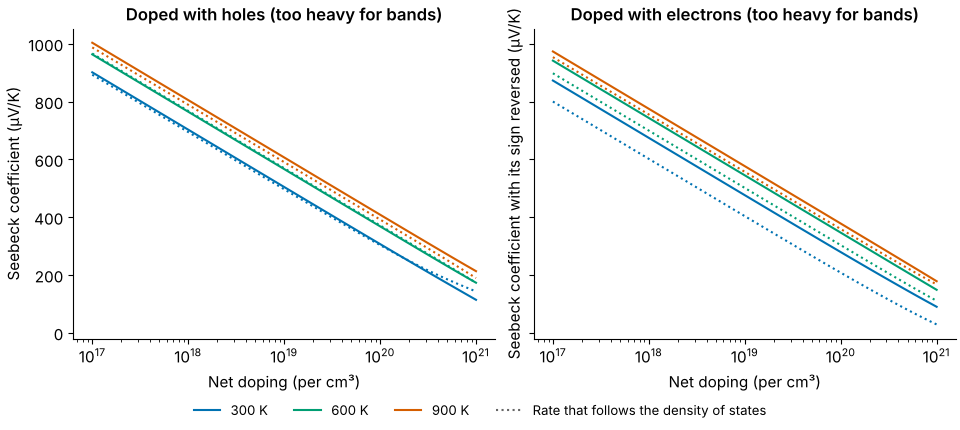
The Seebeck coefficient of Cr2SnCl10 (S1) from its bands alone, for grains side by side. Solid lines give every carrier the same time between collisions, and dotted ones a rate of scattering in proportion to the density of states. Where the carriers are too heavy for bands, the values are only formal.

With holes, which are too heavy for band transport, so that these are formal values, BoltzTraP2's sums give the following, with S in μV/K:

| T (K) | Net doping per cm³ | Fermi level into the band (eV) | S xx | S yy | S zz | Mean S | Mean S in the second model | σ/τ (S/(m s)) |
| --- | --- | --- | --- | --- | --- | --- | --- | --- |
| 300 | 10¹⁷ | −0.223 | +890 | +910 | +870 | +901 | +893 | 1.16×10¹⁴ |
| 300 | 3×10¹⁷ | −0.195 | +795 | +816 | +776 | +807 | +798 | 3.49×10¹⁴ |
| 300 | 10¹⁸ | −0.164 | +692 | +712 | +672 | +703 | +695 | 1.16×10¹⁵ |
| 300 | 3×10¹⁸ | −0.135 | +597 | +617 | +577 | +608 | +600 | 3.49×10¹⁵ |
| 300 | 10¹⁹ | −0.104 | +493 | +514 | +474 | +504 | +497 | 1.16×10¹⁶ |
| 300 | 3×10¹⁹ | −0.076 | +399 | +419 | +380 | +410 | +403 | 3.46×10¹⁶ |
| 300 | 10²⁰ | −0.043 | +297 | +315 | +279 | +307 | +303 | 1.13×10¹⁷ |
| 300 | 3×10²⁰ | −0.012 | +208 | +219 | +192 | +214 | +219 | 3.18×10¹⁷ |
| 300 | 10²¹ | +0.031 | +126 | +108 | +119 | +114 | +143 | 8.83×10¹⁷ |
| 600 | 10¹⁷ | −0.489 | +978 | +952 | +997 | +963 | +966 | 8.70×10¹³ |
| 600 | 3×10¹⁷ | −0.432 | +883 | +857 | +903 | +869 | +872 | 2.61×10¹⁴ |
| 600 | 10¹⁸ | −0.370 | +779 | +753 | +799 | +765 | +768 | 8.70×10¹⁴ |
| 600 | 3×10¹⁸ | −0.313 | +685 | +658 | +704 | +670 | +673 | 2.61×10¹⁵ |
| 600 | 10¹⁹ | −0.250 | +581 | +555 | +601 | +566 | +569 | 8.69×10¹⁵ |
| 600 | 3×10¹⁹ | −0.193 | +486 | +460 | +507 | +472 | +475 | 2.60×10¹⁶ |
| 600 | 10²⁰ | −0.130 | +383 | +356 | +405 | +368 | +371 | 8.60×10¹⁶ |
| 600 | 3×10²⁰ | −0.069 | +291 | +260 | +315 | +274 | +277 | 2.52×10¹⁷ |
| 600 | 10²¹ | +0.008 | +193 | +155 | +225 | +173 | +173 | 7.87×10¹⁷ |
| 900 | 10¹⁷ | −0.765 | +1020 | +986 | +1063 | +1004 | +987 | 7.80×10¹³ |
| 900 | 3×10¹⁷ | −0.680 | +925 | +891 | +968 | +909 | +893 | 2.34×10¹⁴ |
| 900 | 10¹⁸ | −0.587 | +821 | +787 | +865 | +805 | +789 | 7.80×10¹⁴ |
| 900 | 3×10¹⁸ | −0.501 | +727 | +693 | +770 | +711 | +694 | 2.34×10¹⁵ |
| 900 | 10¹⁹ | −0.408 | +623 | +589 | +666 | +607 | +591 | 7.80×10¹⁵ |
| 900 | 3×10¹⁹ | −0.322 | +528 | +494 | +572 | +512 | +496 | 2.34×10¹⁶ |
| 900 | 10²⁰ | −0.227 | +425 | +390 | +469 | +409 | +392 | 7.76×10¹⁶ |
| 900 | 3×10²⁰ | −0.138 | +331 | +296 | +376 | +315 | +296 | 2.30×10¹⁷ |
| 900 | 10²¹ | −0.030 | +229 | +193 | +276 | +213 | +189 | 7.42×10¹⁷ |

With four different tenths of the k-points left out of the fit, the mean S at 300 K and 10¹⁹ holes per cm³ is +504.2, +504.3, +503.9 and +504.1.

With electrons, which are too heavy for band transport, so that these are formal values, BoltzTraP2's sums give the following, with S in μV/K:

| T (K) | Net doping per cm³ | Fermi level into the band (eV) | S xx | S yy | S zz | Mean S | Mean S in the second model | σ/τ (S/(m s)) |
| --- | --- | --- | --- | --- | --- | --- | --- | --- |
| 300 | 10¹⁷ | −0.215 | −872 | −880 | −848 | −873 | −800 | 2.86×10¹⁴ |
| 300 | 3×10¹⁷ | −0.186 | −778 | −785 | −754 | −778 | −705 | 8.58×10¹⁴ |
| 300 | 10¹⁸ | −0.155 | −674 | −681 | −650 | −674 | −602 | 2.86×10¹⁵ |
| 300 | 3×10¹⁸ | −0.127 | −579 | −587 | −555 | −580 | −507 | 8.57×10¹⁵ |
| 300 | 10¹⁹ | −0.096 | −475 | −483 | −452 | −476 | −404 | 2.84×10¹⁶ |
| 300 | 3×10¹⁹ | −0.067 | −381 | −389 | −358 | −382 | −310 | 8.42×10¹⁶ |
| 300 | 10²⁰ | −0.035 | −278 | −286 | −256 | −279 | −208 | 2.69×10¹⁷ |
| 300 | 3×10²⁰ | −0.004 | −186 | −193 | −167 | −187 | −119 | 7.17×10¹⁷ |
| 300 | 10²¹ | +0.035 | −88 | −94 | −84 | −90 | −29 | 1.69×10¹⁸ |
| 600 | 10¹⁷ | −0.496 | −940 | −945 | −938 | −942 | −898 | 1.18×10¹⁴ |
| 600 | 3×10¹⁷ | −0.439 | −845 | −850 | −843 | −847 | −803 | 3.54×10¹⁴ |
| 600 | 10¹⁸ | −0.377 | −741 | −746 | −740 | −743 | −700 | 1.18×10¹⁵ |
| 600 | 3×10¹⁸ | −0.320 | −647 | −652 | −645 | −649 | −605 | 3.53×10¹⁵ |
| 600 | 10¹⁹ | −0.258 | −543 | −548 | −541 | −545 | −501 | 1.18×10¹⁶ |
| 600 | 3×10¹⁹ | −0.201 | −448 | −453 | −447 | −450 | −407 | 3.51×10¹⁶ |
| 600 | 10²⁰ | −0.138 | −344 | −350 | −343 | −346 | −303 | 1.15×10¹⁷ |
| 600 | 3×10²⁰ | −0.079 | −250 | −255 | −250 | −252 | −210 | 3.26×10¹⁷ |
| 600 | 10²¹ | −0.009 | −146 | −151 | −150 | −149 | −110 | 9.12×10¹⁷ |
| 900 | 10¹⁷ | −0.788 | −970 | −978 | −972 | −973 | −954 | 7.35×10¹³ |
| 900 | 3×10¹⁷ | −0.702 | −875 | −883 | −878 | −879 | −859 | 2.21×10¹⁴ |
| 900 | 10¹⁸ | −0.609 | −772 | −779 | −774 | −775 | −755 | 7.35×10¹⁴ |
| 900 | 3×10¹⁸ | −0.524 | −677 | −685 | −679 | −680 | −661 | 2.21×10¹⁵ |
| 900 | 10¹⁹ | −0.430 | −573 | −581 | −575 | −577 | −557 | 7.34×10¹⁵ |
| 900 | 3×10¹⁹ | −0.345 | −479 | −486 | −481 | −482 | −462 | 2.19×10¹⁶ |
| 900 | 10²⁰ | −0.251 | −375 | −382 | −377 | −378 | −359 | 7.23×10¹⁶ |
| 900 | 3×10²⁰ | −0.163 | −280 | −287 | −282 | −283 | −266 | 2.09×10¹⁷ |
| 900 | 10²¹ | −0.062 | −174 | −183 | −178 | −178 | −167 | 6.19×10¹⁷ |

With four different tenths of the k-points left out of the fit, the mean S at 300 K and 10¹⁹ electrons per cm³ is −476.5, −474.9, −475.4 and −475.9.

### Limits

The error bar on a Seebeck coefficient from the bands alone is its largest change when a tenth of the k-points is left out of the fit. That covers the sampling alone, and not the functional or the model. Two of the holes' bands meet within 0.1 eV of the edge. The series rounds such a crossing, which can move the mass by more than its error bar. Two of the electrons' bands meet within 0.1 eV of the edge. The series rounds such a crossing, which can move the mass by more than its error bar. U − J is 2.3 eV on Cr d, as fixed by matching HSE06's moment in this compound. The moments were started parallel, as in the lowest of the calculated orders, and the cell ended with 12.0 μB. That state is kept at every temperature. That parts the two spins' edges by 305 meV for holes and 359 meV for electrons. Once heat disorders the moments both spins would count alike, which can double a band's effective density of states and add up to (k/e) ln 2 to the size of its Seebeck coefficient. Any open shell's filling is the one in which the run settled, and wasn't compared with others. No power factor is given. Moments that heat has disordered would scatter the carriers and change their bands, which this calculation leaves out. The holes are so heavy that they may hop, and the Seebeck coefficient of a band then doesn't apply. The electrons are so heavy that they may hop, and the Seebeck coefficient of a band then doesn't apply. The bands are taken as rigid, and as they are at 0 K. Whether the crystal can be doped so far, or survives these temperatures, isn't decided here.
